# Simulated properties of Al5Bi2Cl21, polymorph S530

The nominal charges in Al5Bi2Cl21 are Al +3, Bi +3 and Cl -1. A structure search gave the polymorphs and their orderings their names. “The learned potential” is the interatomic potential of that search. These logs supplement a report on the compound, whose other calculations supply the inputs that aren't derived here.

S530, an ordered state, as relaxed in r²SCAN+rVV10 with no U, in fractional coordinates:
P1; a 7.399, b 7.590, c 16.295, α 83.0, β 85.1, γ 69.9
Al 0.251 0.029 0.534
Al 0.717 0.561 0.373
Al 0.855 0.004 0.683
Al 0.456 0.151 0.079
Al 0.527 0.681 0.891
Bi 0.260 0.157 0.298
Bi 0.458 0.247 0.843
Cl 0.751 0.410 0.490
Cl 0.546 0.486 0.296
Cl 0.106 0.975 0.433
Cl 0.256 0.134 0.993
Cl 0.381 0.929 0.809
Cl 0.158 0.436 0.778
Cl 0.884 0.949 0.814
Cl 0.303 0.576 0.944
Cl 0.703 0.181 0.011
Cl 0.568 0.213 0.672
Cl 0.018 0.086 0.228
Cl 0.347 0.251 0.479
Cl 0.912 0.778 0.613
Cl 0.046 0.171 0.637
Cl 0.624 0.862 0.381
Cl 0.429 0.782 0.596
Cl 0.522 0.920 0.174
Cl 0.699 0.716 0.979
Cl 0.304 0.387 0.150
Cl 0.684 0.482 0.803
Cl 0.012 0.516 0.315
Al has 4 Cl at 2.08–2.27 Å; Bi has 4 Cl at 2.44–2.86 Å (uncounted ones from 2.94).
By those neighbours, the Al polyhedra share corners with one another and form isolated groups; no two Bi share an anion. All the bonds between cations and anions together form chains.

A calculation below may use another cell or other axes, or relax the structure again.

## Thermal expansion and heat capacity of polymorph S530

The phonons here are calculated in the learned interatomic potential that was used for the structure search.

A harmonic crystal doesn't expand. A real one does because its frequencies change with strain, so that straining it can lower the phonons' free energy at the cost of some elastic energy. Two routes are taken. The first expands to first order about the static structure, which gives every direction. The second finds the least of the free energy over several volumes, which also gives the bulk modulus against temperature, but it keeps the static shape of the cell at each volume. Neither includes the change of frequency that the phonons' own amplitudes bring.

### Polymorph S530

The structure (P1, 28 atoms) was taken from DFT and relaxed again in the learned potential, since phonons need a structure at rest in the forces that are used. Its volume went from 30.422 to 30.520 Å³ per atom, a change of 0.3%, and the furthest that an atom moved within the cell was 0.081 Å. The conventional cell is then a = 7.402, b = 7.629 and c = 16.271 Å, with α = 82.9°, β = 84.6° and γ = 69.8°.

The force constants come from moving each of the 28 atoms of the primitive cell by ±0.02 Å along three axes, in a supercell of 1232 atoms whose shortest repeat is 36.2 Å. On a mesh of 12×10×4 wave vectors, which avoids Γ, the frequencies reach 18.33 THz and average 5.93 THz. As interpolated, the lowest is imaginary, at 0.14i THz, and the 0.14% of the modes that are imaginary or under 0.1 THz are left out of every sum.

The softest interpolated modes were calculated again in supercells that hold their wave vectors, which are given in the conventional cell's reciprocal axes.

| q | Atoms in the supercell | Lowest mode as interpolated (THz) | Calculated directly (THz) |
| --- | --- | --- | --- |
| (1/2, 1/2, 1/2) | 56 | 0.14i | 0.14i |
| (0, 1/2, 1/2) | 56 | 0.14i | 0.11i |
| (1/5, 1/5, −1/5) | 140 | 0.15i | 0.22 |

The mesh's modes are spread as follows, per atom of the crystal. Each mode is divided among the elements by their shares of its kinetic energy.

| Frequency (THz) | All | Al | Cl | Bi |
| --- | --- | --- | --- | --- |
| 0.00 to 0.61 | 0.0911 | 0.0077 | 0.0567 | 0.0266 |
| 0.61 to 1.22 | 0.2174 | 0.0188 | 0.1535 | 0.0451 |
| 1.22 to 1.83 | 0.2686 | 0.0209 | 0.2054 | 0.0423 |
| 1.83 to 2.44 | 0.2933 | 0.0222 | 0.2290 | 0.0421 |
| 2.44 to 3.05 | 0.2612 | 0.0191 | 0.2198 | 0.0223 |
| 3.05 to 3.67 | 0.2202 | 0.0100 | 0.1998 | 0.0104 |
| 3.67 to 4.28 | 0.2170 | 0.0137 | 0.1982 | 0.0051 |
| 4.28 to 4.89 | 0.0994 | 0.0115 | 0.0866 | 0.0013 |
| 4.89 to 5.50 | 0.2192 | 0.0328 | 0.1842 | 0.0022 |
| 5.50 to 6.11 | 0.1689 | 0.0199 | 0.1466 | 0.0024 |
| 6.11 to 6.72 | 0.0842 | 0.0081 | 0.0752 | 0.0010 |
| 6.72 to 7.33 | 0.0714 | 0.0043 | 0.0644 | 0.0027 |
| 9.16 to 9.78 | 0.0357 | 0.0054 | 0.0302 | 0.0001 |
| 9.78 to 10.39 | 0.1071 | 0.0067 | 0.0919 | 0.0086 |
| 10.39 to 11.00 | 0.1071 | 0.0036 | 0.1031 | 0.0004 |
| 11.00 to 11.61 | 0.0088 | 0.0036 | 0.0052 | 0.0000 |
| 11.61 to 12.22 | 0.0402 | 0.0177 | 0.0224 | 0.0001 |
| 12.22 to 12.83 | 0.0225 | 0.0112 | 0.0112 | 0.0001 |
| 12.83 to 13.44 | 0.0487 | 0.0305 | 0.0180 | 0.0001 |
| 13.44 to 14.05 | 0.0585 | 0.0362 | 0.0221 | 0.0002 |
| 14.05 to 14.66 | 0.0774 | 0.0468 | 0.0304 | 0.0001 |
| 14.66 to 15.27 | 0.0655 | 0.0410 | 0.0243 | 0.0002 |
| 15.27 to 15.88 | 0.0357 | 0.0236 | 0.0121 | 0.0000 |
| 15.88 to 16.50 | 0.0332 | 0.0225 | 0.0107 | 0.0000 |
| 16.50 to 17.11 | 0.0173 | 0.0115 | 0.0058 | 0.0000 |
| 17.11 to 17.72 | 0.0702 | 0.0470 | 0.0232 | 0.0000 |
| 17.72 to 18.33 | 0.0579 | 0.0394 | 0.0185 | 0.0000 |

#### Heat capacity and entropy

With x = hν/kT, a mode adds k·x²eˣ/(eˣ − 1)² to the heat capacity, k[x/(eˣ − 1) − ln(1 − e⁻ˣ)] to the entropy, and hν/2 + kT ln(1 − e⁻ˣ) to the free energy. These are averaged over the mesh, and given per atom. The mean square frequency is 59.77 THz², which corresponds to a Debye temperature of (h/k)·√(5⟨ν²⟩/3) = 479 K.

| T (K) | Free energy (meV) | Energy (meV) | Entropy (k) | Cv (k) | Cv (J/(g K)) |
| --- | --- | --- | --- | --- | --- |
| 0 | 36.81 | 36.81 | 0.0000 | 0.0000 | 0.0000 |
| 30 | 36.36 | 37.54 | 0.4552 | 0.6704 | 0.1203 |
| 40 | 35.87 | 38.22 | 0.6833 | 0.9222 | 0.1655 |
| 50 | 35.18 | 39.12 | 0.9132 | 1.1400 | 0.2046 |
| 75 | 32.62 | 42.04 | 1.4584 | 1.5488 | 0.2779 |
| 100 | 28.94 | 45.70 | 1.9445 | 1.8279 | 0.3280 |
| 125 | 24.28 | 49.87 | 2.3757 | 2.0354 | 0.3653 |
| 150 | 18.74 | 54.43 | 2.7617 | 2.1978 | 0.3944 |
| 200 | 5.36 | 64.44 | 3.4285 | 2.4318 | 0.4364 |
| 250 | −10.66 | 75.27 | 3.9887 | 2.5845 | 0.4638 |
| 300 | −28.90 | 86.64 | 4.4695 | 2.6864 | 0.4821 |
| 350 | −49.08 | 98.38 | 4.8892 | 2.7564 | 0.4946 |
| 400 | −70.96 | 110.37 | 5.2607 | 2.8059 | 0.5035 |
| 450 | −94.36 | 122.54 | 5.5934 | 2.8420 | 0.5100 |
| 500 | −119.12 | 134.84 | 5.8942 | 2.8689 | 0.5148 |
| 600 | −172.24 | 159.74 | 6.4208 | 2.9054 | 0.5214 |
| 700 | −229.56 | 184.88 | 6.8705 | 2.9284 | 0.5255 |
| 800 | −290.49 | 210.19 | 7.2626 | 2.9437 | 0.5282 |
| 900 | −354.60 | 235.60 | 7.6100 | 2.9543 | 0.5302 |
| 1000 | −421.54 | 261.09 | 7.9217 | 2.9620 | 0.5315 |

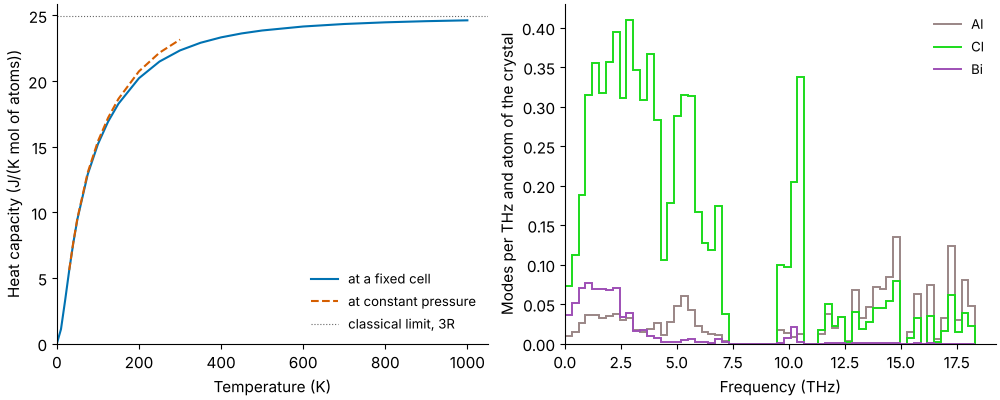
The lattice's heat capacity in S530 (left), and the density of the phonons from which it comes, divided among the elements by their shares of each mode's kinetic energy (right). The curve at constant pressure ends before the strain from warming passes 1.7% in the mean or 3% in one direction.

#### Stiffness

The cell was strained by ±0.6% in each of the six Voigt directions, with shears as engineering strains, and its atoms were relaxed each time. x, y and z are the Cartesian axes in which the conventional cell's unit vectors are a = (1.000, 0.002, 0.002), b = (0.343, 0.939, 0.000), c = (0.091, 0.097, 0.991). Stresses are in GPa, and positive in tension.

| Strain | xx | yy | zz | yz | xz | xy | Energy (meV/atom) | Largest shift (Å) |
| --- | --- | --- | --- | --- | --- | --- | --- | --- |
| +xx | 0.058 | 0.029 | 0.029 | 0.002 | −0.005 | −0.007 | 0.034 | 0.020 |
| −xx | −0.065 | −0.030 | −0.030 | −0.002 | 0.005 | 0.007 | 0.036 | 0.020 |
| +yy | 0.029 | 0.071 | 0.027 | −0.005 | −0.006 | 0.000 | 0.041 | 0.031 |
| −yy | −0.030 | −0.074 | −0.028 | 0.005 | 0.006 | 0.000 | 0.042 | 0.031 |
| +zz | 0.028 | 0.027 | 0.129 | −0.001 | −0.014 | −0.002 | 0.075 | 0.033 |
| −zz | −0.031 | −0.028 | −0.136 | 0.002 | 0.015 | 0.002 | 0.077 | 0.035 |
| +yz | 0.002 | −0.005 | −0.003 | 0.017 | 0.004 | −0.001 | 0.010 | 0.028 |
| −yz | −0.003 | 0.004 | 0.001 | −0.018 | −0.003 | 0.001 | 0.014 | 0.027 |
| +xz | −0.005 | −0.006 | −0.015 | 0.003 | 0.011 | −0.002 | 0.010 | 0.029 |
| −xz | 0.005 | 0.006 | 0.014 | −0.003 | −0.011 | 0.002 | 0.006 | 0.029 |
| +xy | −0.007 | −0.001 | −0.003 | −0.001 | −0.001 | 0.014 | 0.011 | 0.018 |
| −xy | 0.007 | 0.000 | 0.003 | 0.002 | 0.001 | −0.014 | 0.011 | 0.017 |

Each column of the stiffness is the difference between two such stresses over 0.012. So C₁₁ = (0.058 − (−0.065))/0.012 = 10.3 GPa. Making the matrix symmetric and giving it the relaxed structure's symmetry changes no entry by more than 0.1 GPa.

| C (GPa) | xx | yy | zz | yz | xz | xy |
| --- | --- | --- | --- | --- | --- | --- |
| xx | 10.3 | 5.0 | 4.9 | 0.4 | −0.8 | −1.1 |
| yy | 5.0 | 12.1 | 4.6 | −0.8 | −1.0 | 0.0 |
| zz | 4.9 | 4.6 | 22.1 | −0.3 | −2.4 | −0.4 |
| yz | 0.4 | −0.8 | −0.3 | 2.9 | 0.6 | −0.2 |
| xz | −0.8 | −1.0 | −2.4 | 0.6 | 1.8 | −0.3 |
| xy | −1.1 | 0.0 | −0.4 | −0.2 | −0.3 | 2.3 |

Its least eigenvalue is 1.3 GPa, so it resists every strain. Its inverse is the compliance S, and one over the sum of S's upper left nine entries is the static bulk modulus under even pressure, 6.5 GPa.

#### Grüneisen parameters

The force constants were calculated again in each of the twelve strained cells. A mode with eigenvector e and angular frequency ω then has γᵢ = −⟨e|∂D/∂εᵢ|e⟩/(2ω²) = −∂ln ω/∂εᵢ, where D is the dynamical matrix, and its volume parameter is the mean of γ along x, y and z. The optical modes at Γ are these. Modes within 0.005 THz share their mean. No separate long-range electric term is added to the phonons, so the splitting of longitudinal from transverse optical modes is missing at Γ and rough near it.

| Mode | THz | Mostly | γ xx | γ yy | γ zz | γ volume |
| --- | --- | --- | --- | --- | --- | --- |
| 4 | 0.54 | Cl 56% | 1.35 | 3.38 | 2.91 | 2.55 |
| 5 | 0.60 | Cl 57% | 0.84 | 1.86 | 1.65 | 1.45 |
| 6 | 0.97 | Cl 80% | 0.72 | 0.69 | 3.01 | 1.47 |
| 7 | 0.99 | Cl 79% | 0.64 | 1.64 | 2.27 | 1.52 |
| 8 | 1.06 | Cl 78% | 0.29 | 1.40 | −0.48 | 0.40 |
| 9 | 1.21 | Cl 83% | 0.46 | 0.28 | 0.45 | 0.40 |
| 10 | 1.31 | Cl 91% | 1.09 | 2.66 | 3.22 | 2.32 |
| 11 | 1.37 | Cl 69% | 0.38 | 1.92 | 3.45 | 1.91 |
| 12 | 1.39 | Cl 75% | 0.96 | 2.35 | 4.06 | 2.46 |
| 13 | 1.55 | Cl 76% | 1.72 | 1.63 | 1.57 | 1.64 |
| 14 | 1.57 | Cl 78% | 0.51 | 1.17 | 1.75 | 1.15 |
| 15 | 1.65 | Cl 80% | 1.06 | 1.26 | 2.56 | 1.63 |
| 16 | 1.80 | Cl 70% | 1.04 | 1.07 | 1.32 | 1.14 |
| 17 | 1.88 | Cl 64% | 0.60 | 0.08 | 2.17 | 0.95 |
| 18 | 1.92 | Cl 82% | 0.98 | 1.05 | 2.15 | 1.39 |
| 19 | 2.01 | Cl 71% | 0.56 | 1.29 | 2.27 | 1.38 |
| 20 | 2.07 | Cl 79% | 2.06 | 1.30 | 1.21 | 1.53 |
| 21 | 2.17 | Cl 90% | 0.73 | 2.40 | 1.36 | 1.50 |
| 22 | 2.20 | Cl 78% | 1.09 | 1.08 | 2.41 | 1.53 |
| 23 | 2.32 | Cl 77% | 1.40 | 0.63 | 2.26 | 1.43 |
| 24 | 2.36 | Cl 75% | 0.83 | 1.67 | 1.30 | 1.26 |
| 25 | 2.45 | Cl 85% | 1.30 | 1.09 | 2.78 | 1.72 |
| 26 | 2.51 | Cl 78% | 0.30 | 1.04 | 1.67 | 1.00 |
| 27 | 2.65 | Cl 86% | 1.59 | 0.90 | 1.51 | 1.33 |
| 28 | 2.71 | Cl 88% | 1.37 | 1.20 | 1.40 | 1.32 |
| 29 | 2.77 | Cl 88% | 1.87 | 1.08 | 0.38 | 1.11 |
| 30 | 2.85 | Cl 83% | 0.72 | 0.81 | 1.42 | 0.98 |
| 31 | 2.93 | Cl 87% | 0.83 | 1.21 | 0.99 | 1.01 |
| 32 | 3.02 | Cl 92% | 0.94 | 0.80 | 0.99 | 0.91 |
| 33 | 3.14 | Cl 89% | 0.71 | 0.63 | 1.04 | 0.79 |
| 34 | 3.19 | Cl 89% | 0.89 | 0.71 | 1.85 | 1.15 |
| 35 | 3.26 | Cl 94% | 0.66 | 1.43 | 0.98 | 1.02 |
| 36 | 3.37 | Cl 82% | 0.83 | 1.08 | 1.35 | 1.09 |
| 37 | 3.47 | Cl 94% | 0.48 | 1.24 | 0.88 | 0.87 |
| 38 | 3.61 | Cl 87% | 0.61 | 0.72 | 1.33 | 0.88 |
| 39 | 3.68 | Cl 95% | 0.24 | 0.57 | 0.41 | 0.41 |
| 40 | 3.72 | Cl 95% | 0.60 | 0.36 | 0.77 | 0.58 |
| 41 | 3.85 | Cl 95% | 0.25 | 0.57 | 0.98 | 0.60 |
| 42 | 3.90 | Cl 94% | 1.14 | 1.36 | 0.96 | 1.16 |
| 43 | 4.04 | Cl 91% | 0.48 | 0.62 | 1.05 | 0.72 |
| 44 | 4.18 | Cl 90% | 0.55 | 0.64 | 0.77 | 0.65 |
| 45 | 4.36 | Cl 88% | 0.34 | 0.40 | 0.54 | 0.43 |
| 46 | 4.74 | Cl 86% | 0.42 | 0.22 | 0.29 | 0.31 |
| 47 | 4.86 | Cl 80% | 0.11 | 0.15 | 0.15 | 0.13 |
| 48 | 4.97 | Cl 90% | 0.32 | 0.28 | 0.41 | 0.34 |
| 49 | 5.10 | Cl 86% | 0.14 | 0.19 | 0.42 | 0.25 |
| 50 | 5.19 | Cl 85% | 0.34 | 0.27 | 0.61 | 0.41 |
| 51 | 5.32 | Cl 86% | 0.03 | 0.19 | 0.46 | 0.23 |
| 52 | 5.45 | Cl 79% | 0.25 | 0.16 | 0.29 | 0.24 |
| 53 | 5.48 | Cl 82% | 0.17 | 0.09 | 0.41 | 0.22 |
| 54 | 5.56 | Cl 87% | 0.16 | 0.30 | 0.58 | 0.35 |
| 55 | 5.71 | Cl 84% | 0.32 | 0.12 | 0.30 | 0.25 |
| 56 | 5.73 | Cl 87% | 0.34 | 0.46 | 0.28 | 0.36 |
| 57 | 5.79 | Cl 85% | 0.25 | 0.11 | 0.49 | 0.28 |
| 58 | 5.95 | Cl 90% | 0.30 | 0.31 | 0.77 | 0.46 |
| 59 | 6.42 | Cl 89% | 0.23 | 0.36 | 0.48 | 0.36 |
| 60 | 6.63 | Cl 91% | 0.18 | 0.13 | 0.63 | 0.31 |
| 61 | 6.80 | Cl 94% | 0.38 | 0.93 | 0.29 | 0.53 |
| 62 | 6.94 | Cl 88% | 0.21 | 0.22 | 0.32 | 0.25 |
| 63 | 9.61 | Cl 85% | 0.18 | −0.06 | 0.47 | 0.20 |
| 64 | 9.94 | Cl 83% | 0.27 | 0.35 | 0.11 | 0.24 |
| 65 | 10.17 | Cl 85% | 0.11 | 0.14 | −0.01 | 0.08 |
| 66 | 10.22 | Cl 88% | 0.22 | 0.12 | 0.08 | 0.14 |
| 67 | 10.43 | Cl 91% | 0.22 | 0.14 | 0.38 | 0.25 |
| 68 | 10.53 | Cl 98% | 0.14 | 0.05 | 0.24 | 0.14 |
| 69 | 10.59 | Cl 98% | 0.07 | 0.18 | 0.07 | 0.10 |
| 70 | 11.69 | Cl 57% | 0.13 | 0.01 | 0.09 | 0.08 |
| 71 | 12.05 | Cl 54% | 0.21 | 0.22 | 0.42 | 0.28 |
| 72 | 13.06 | Al 63% | 0.15 | 0.14 | 0.09 | 0.13 |
| 73 | 13.21 | Al 63% | −0.19 | −0.04 | 0.09 | −0.05 |
| 74 | 13.75 | Al 61% | 0.14 | −0.03 | 0.41 | 0.17 |
| 75 | 14.30 | Al 58% | −0.06 | 0.00 | −0.13 | −0.06 |
| 76 | 14.44 | Al 62% | 0.13 | 0.25 | −0.08 | 0.10 |
| 77 | 14.71 | Al 63% | 0.06 | 0.08 | 0.25 | 0.13 |
| 78 | 14.72 | Al 62% | 0.08 | 0.01 | 0.21 | 0.10 |
| 79 | 15.56 | Al 66% | 0.03 | −0.05 | 0.40 | 0.12 |
| 80 | 16.41 | Al 68% | −0.01 | −0.05 | 0.08 | 0.01 |
| 81 | 17.17 | Al 67% | 0.05 | 0.12 | −0.07 | 0.03 |
| 82 | 17.33 | Al 67% | 0.05 | 0.12 | −0.02 | 0.05 |
| 83 | 17.73 | Al 67% | 0.03 | 0.00 | 0.13 | 0.05 |
| 84 | 18.05 | Al 68% | 0.07 | −0.07 | 0.00 | 0.00 |

Over the whole mesh, with the branches numbered by frequency at each wave vector:

| Branch | Range (THz) | Mean γ | Its standard deviation | Heat capacity at 300 K (k) | Mostly |
| --- | --- | --- | --- | --- | --- |
| 1 | 0.14i to 0.35 | 0.84 | 5.68 | 0.879 | Cl 62% |
| 2 | 0.12 to 0.63 | 2.11 | 1.49 | 1.000 | Cl 63% |
| 3 | 0.23 to 0.80 | 1.93 | 0.65 | 0.999 | Cl 63% |
| 4 | 0.52 to 0.85 | 1.89 | 0.46 | 0.999 | Cl 65% |
| 5 | 0.59 to 0.98 | 1.92 | 0.50 | 0.998 | Cl 69% |
| 6 | 0.82 to 1.05 | 1.85 | 0.45 | 0.998 | Cl 73% |
| 7 | 0.91 to 1.15 | 1.49 | 0.62 | 0.998 | Cl 71% |
| 8 | 1.05 to 1.21 | 1.58 | 0.49 | 0.997 | Cl 75% |
| 9 | 1.12 to 1.30 | 1.53 | 0.54 | 0.997 | Cl 73% |
| 10 | 1.22 to 1.37 | 1.76 | 0.46 | 0.996 | Cl 75% |
| 11 | 1.32 to 1.43 | 1.88 | 0.50 | 0.996 | Cl 79% |
| 12 | 1.39 to 1.51 | 1.78 | 0.44 | 0.996 | Cl 79% |
| 13 | 1.45 to 1.58 | 1.50 | 0.49 | 0.995 | Cl 76% |
| 14 | 1.52 to 1.68 | 1.50 | 0.37 | 0.995 | Cl 74% |
| 15 | 1.61 to 1.77 | 1.47 | 0.26 | 0.994 | Cl 78% |
| 16 | 1.72 to 1.84 | 1.36 | 0.26 | 0.993 | Cl 75% |
| 17 | 1.81 to 1.91 | 1.44 | 0.29 | 0.993 | Cl 77% |
| 18 | 1.87 to 1.99 | 1.49 | 0.29 | 0.992 | Cl 75% |
| 19 | 1.94 to 2.09 | 1.45 | 0.20 | 0.991 | Cl 77% |
| 20 | 2.04 to 2.15 | 1.52 | 0.16 | 0.991 | Cl 81% |
| 21 | 2.09 to 2.23 | 1.56 | 0.19 | 0.990 | Cl 79% |
| 22 | 2.18 to 2.34 | 1.50 | 0.20 | 0.989 | Cl 77% |
| 23 | 2.26 to 2.40 | 1.41 | 0.16 | 0.989 | Cl 78% |
| 24 | 2.31 to 2.44 | 1.36 | 0.12 | 0.988 | Cl 80% |
| 25 | 2.38 to 2.54 | 1.30 | 0.16 | 0.987 | Cl 78% |
| 26 | 2.44 to 2.61 | 1.29 | 0.14 | 0.987 | Cl 82% |
| 27 | 2.55 to 2.71 | 1.09 | 0.19 | 0.985 | Cl 85% |
| 28 | 2.67 to 2.78 | 1.16 | 0.18 | 0.984 | Cl 86% |
| 29 | 2.75 to 2.87 | 1.16 | 0.15 | 0.983 | Cl 84% |
| 30 | 2.83 to 2.95 | 1.15 | 0.13 | 0.982 | Cl 85% |
| 31 | 2.91 to 3.02 | 0.92 | 0.13 | 0.981 | Cl 86% |
| 32 | 2.99 to 3.09 | 0.85 | 0.12 | 0.981 | Cl 86% |
| 33 | 3.10 to 3.18 | 0.87 | 0.13 | 0.979 | Cl 91% |
| 34 | 3.17 to 3.25 | 0.98 | 0.14 | 0.978 | Cl 91% |
| 35 | 3.24 to 3.35 | 1.05 | 0.11 | 0.977 | Cl 91% |
| 36 | 3.36 to 3.46 | 1.01 | 0.08 | 0.976 | Cl 89% |
| 37 | 3.44 to 3.60 | 0.71 | 0.09 | 0.974 | Cl 91% |
| 38 | 3.56 to 3.70 | 0.63 | 0.12 | 0.972 | Cl 91% |
| 39 | 3.61 to 3.77 | 0.59 | 0.12 | 0.971 | Cl 93% |
| 40 | 3.72 to 3.85 | 0.69 | 0.06 | 0.970 | Cl 92% |
| 41 | 3.83 to 3.95 | 0.72 | 0.15 | 0.968 | Cl 94% |
| 42 | 3.90 to 4.16 | 0.81 | 0.19 | 0.966 | Cl 91% |
| 43 | 4.03 to 4.22 | 0.68 | 0.07 | 0.964 | Cl 89% |
| 44 | 4.18 to 4.28 | 0.77 | 0.08 | 0.963 | Cl 89% |
| 45 | 4.37 to 4.49 | 0.43 | 0.04 | 0.959 | Cl 89% |
| 46 | 4.70 to 4.80 | 0.34 | 0.03 | 0.953 | Cl 87% |
| 47 | 4.84 to 4.93 | 0.20 | 0.08 | 0.951 | Cl 84% |
| 48 | 4.88 to 5.04 | 0.31 | 0.08 | 0.949 | Cl 86% |
| 49 | 5.07 to 5.14 | 0.32 | 0.03 | 0.946 | Cl 86% |
| 50 | 5.15 to 5.25 | 0.34 | 0.04 | 0.945 | Cl 84% |
| 51 | 5.25 to 5.37 | 0.19 | 0.03 | 0.942 | Cl 83% |
| 52 | 5.32 to 5.45 | 0.19 | 0.04 | 0.940 | Cl 83% |
| 53 | 5.41 to 5.52 | 0.21 | 0.04 | 0.939 | Cl 82% |
| 54 | 5.52 to 5.62 | 0.29 | 0.08 | 0.936 | Cl 86% |
| 55 | 5.58 to 5.72 | 0.31 | 0.07 | 0.935 | Cl 87% |
| 56 | 5.70 to 5.78 | 0.34 | 0.05 | 0.933 | Cl 87% |
| 57 | 5.80 to 6.00 | 0.32 | 0.04 | 0.929 | Cl 87% |
| 58 | 5.91 to 6.26 | 0.37 | 0.06 | 0.925 | Cl 88% |
| 59 | 6.24 to 6.47 | 0.38 | 0.03 | 0.918 | Cl 89% |
| 60 | 6.54 to 6.64 | 0.34 | 0.03 | 0.912 | Cl 90% |
| 61 | 6.80 to 6.85 | 0.57 | 0.02 | 0.907 | Cl 94% |
| 62 | 6.94 to 7.07 | 0.23 | 0.02 | 0.901 | Cl 87% |
| 63 | 9.58 to 9.63 | 0.20 | 0.01 | 0.825 | Cl 85% |
| 64 | 9.92 to 9.98 | 0.25 | 0.03 | 0.814 | Cl 83% |
| 65 | 10.14 to 10.24 | 0.05 | 0.03 | 0.805 | Cl 87% |
| 66 | 10.22 to 10.33 | 0.13 | 0.02 | 0.802 | Cl 88% |
| 67 | 10.41 to 10.49 | 0.24 | 0.02 | 0.796 | Cl 92% |
| 68 | 10.51 to 10.54 | 0.14 | 0.01 | 0.794 | Cl 98% |
| 69 | 10.56 to 10.61 | 0.11 | 0.00 | 0.792 | Cl 98% |
| 70 | 11.58 to 11.85 | 0.11 | 0.01 | 0.755 | Cl 57% |
| 71 | 12.05 to 12.57 | 0.28 | 0.01 | 0.732 | Cl 51% |
| 72 | 13.06 to 13.14 | 0.10 | 0.03 | 0.702 | Al 63% |
| 73 | 13.23 to 13.58 | 0.02 | 0.03 | 0.689 | Al 63% |
| 74 | 13.75 to 13.90 | 0.16 | 0.02 | 0.676 | Al 61% |
| 75 | 14.29 to 14.38 | 0.01 | 0.05 | 0.657 | Al 60% |
| 76 | 14.34 to 14.50 | 0.02 | 0.05 | 0.654 | Al 61% |
| 77 | 14.62 to 14.73 | 0.10 | 0.02 | 0.644 | Al 62% |
| 78 | 14.73 to 14.92 | 0.11 | 0.01 | 0.638 | Al 63% |
| 79 | 15.54 to 15.83 | 0.12 | 0.01 | 0.607 | Al 66% |
| 80 | 16.33 to 16.62 | 0.01 | 0.00 | 0.581 | Al 68% |
| 81 | 17.08 to 17.28 | 0.00 | 0.01 | 0.554 | Al 66% |
| 82 | 17.17 to 17.40 | 0.07 | 0.01 | 0.548 | Al 67% |
| 83 | 17.66 to 17.88 | 0.05 | 0.01 | 0.532 | Al 68% |
| 84 | 17.91 to 18.33 | 0.01 | 0.01 | 0.520 | Al 68% |

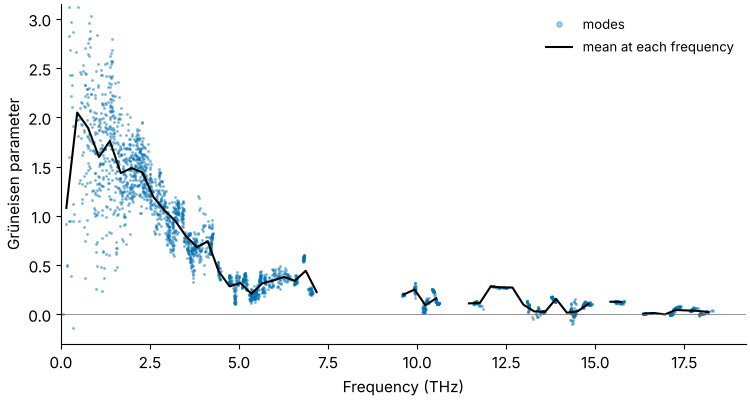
The volume Grüneisen parameters of 2,500 modes of S530 picked at random from the mesh, of which 24 lie outside the plot. A positive one softens as the crystal swells. Modes with a negative one hold 1.8% of the heat capacity at 300 K.

#### Expansion to first order

Warming at a fixed cell builds up a thermal pressure, positive in compression, whose slope with temperature is Σ c·γᵢ/V over the modes, where c is a mode's heat capacity. Letting the cell yield turns that into α = S·Σ c·γ/V. At 300 K, Cv = 2.6864 k per atom and V = 30.520 Å³ per atom, so Cv/V = 1.2153 MPa/K.

| Direction | γ, weighted by heat capacity | Thermal pressure's slope (MPa/K) | α (10⁻⁶/K) |
| --- | --- | --- | --- |
| xx | 0.816 | 0.992 | 76.81 |
| yy | 0.676 | 0.821 | 22.65 |
| zz | 1.020 | 1.239 | 32.96 |
| yz | −0.006 | −0.008 | 7.85 |
| xz | −0.187 | −0.228 | −26.54 |
| xy | 0.078 | 0.094 | 82.34 |

The first three add up to a volume coefficient of 132.4×10⁻⁶/K, and the shears are engineering strains. The tensor's principal values are −2.3, 34.3, 100.5×10⁻⁶/K. Zero-point motion alone swells the static cell by 0.84% in volume. The heat capacity at constant pressure adds T·V·α·C·α, which is 0.0991 k per atom at 300 K.

| T (K) | γ = αBV/Cv | α along a (10⁻⁶/K) | along b | along c | α volume | Volume over the static one (%) | Cp (J/(K mol of atoms)) |
| --- | --- | --- | --- | --- | --- | --- | --- |
| 30 | 1.312 | 51.54 | 28.09 | 8.79 | 61.42 | 0.931 | 5.598 |
| 40 | 1.200 | 57.76 | 33.82 | 13.57 | 77.28 | 1.001 | 7.713 |
| 50 | 1.118 | 62.10 | 38.36 | 17.33 | 89.05 | 1.084 | 9.549 |
| 75 | 0.989 | 68.35 | 45.62 | 23.34 | 106.98 | 1.332 | 13.020 |
| 100 | 0.911 | 71.49 | 49.45 | 26.56 | 116.30 | 1.612 | 15.417 |
| 125 | 0.856 | 73.30 | 51.63 | 28.45 | 121.72 | 1.910 | 17.219 |
| 150 | 0.815 | 74.45 | 52.97 | 29.67 | 125.16 | 2.219 | 18.646 |
| 200 | 0.760 | 75.77 | 54.43 | 31.09 | 129.11 | 2.856 | 20.744 |
| 250 | 0.727 | 76.48 | 55.16 | 31.86 | 131.20 | 3.507 | 22.164 |
| 300 | 0.706 | 76.89 | 55.57 | 32.32 | 132.43 | 4.166 | 23.160 |

Under 30 K the mesh is too coarse for the few modes that count. By 350 K the strain from warming has passed 1.7% in the mean or 3% in one direction, and a theory of first order gives no value.

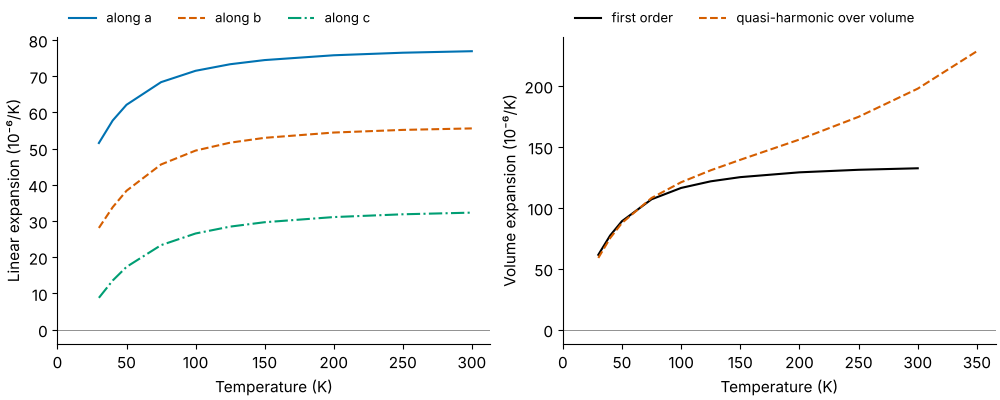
The coefficients of thermal expansion of S530, along the conventional cell's axes to first order (left) and of its volume (right). The first-order curves end before the strain from warming passes 1.7% in the mean or 3% in one direction. The quasi-harmonic curve ends where its least free energy leaves the volumes in the fit, or at 1,000 K.

#### The quasi-harmonic approximation over volume

At each of these volumes the cell's shape and the atoms were relaxed in the static potential, and the phonons were calculated again. Energies are in meV per atom, the static one being measured from the static minimum.

| Change (%) | Volume (Å³/atom) | Static energy | Static pressure (GPa) | Lowest mode (THz) | Mean (THz) | Phonons' free energy at 0 K | 300 K | 600 K | 900 K | In the fit |
| --- | --- | --- | --- | --- | --- | --- | --- | --- | --- | --- |
| −3.5 | 29.452 | 0.80 | 0.248 | 0.12i | 5.994 | 37.18 | −27.30 | −169.18 | −350.08 | no |
| −2.0 | 29.909 | 0.26 | 0.136 | 0.11i | 5.968 | 37.02 | −27.99 | −170.51 | −352.05 | yes |
| −1.0 | 30.214 | 0.06 | 0.067 | 0.13i | 5.951 | 36.92 | −28.44 | −171.36 | −353.30 | yes |
| 0.0 | 30.520 | 0.00 | 0.000 | 0.15i | 5.934 | 36.81 | −28.89 | −172.21 | −354.55 | yes |
| 1.0 | 30.825 | 0.06 | −0.063 | 0.12i | 5.918 | 36.71 | −29.41 | −173.25 | −356.10 | yes |
| 2.0 | 31.130 | 0.24 | −0.121 | 0.15i | 5.901 | 36.61 | −29.87 | −174.12 | −357.39 | yes |
| 3.5 | 31.588 | 0.70 | −0.201 | 0.16i | 5.878 | 36.46 | −30.60 | −175.55 | −359.50 | yes |
| 5.0 | 32.046 | 1.37 | −0.271 | 0.17i | 5.856 | 36.33 | −31.37 | −177.07 | −361.78 | yes |
| 7.0 | 32.656 | 2.56 | −0.349 | 0.17i | 5.830 | 36.17 | −32.36 | −179.06 | −364.81 | yes |
| 9.5 | 33.419 | 4.40 | −0.418 | 0.19i | 5.802 | 35.99 | −33.23 | −180.64 | −367.05 | no |

Modes that are imaginary or under 0.1 THz are left out of the sums, and take their entropy with them. So the fit uses the longest run of volumes round the static one in which a real lowest mode keeps a third of its frequency, the share that is left out changes by under 0.05%, the cell relaxed, and the results lie on smooth curves.

The static energy is fitted by a third-order Birch–Murnaghan curve, which gives the calculated pressures within 0.01 GPa, and the phonons' free energy by a parabola, which misses it at 300 K by at most 0.026 meV per atom. Their sum F is least at the equilibrium volume. There B = V·∂²F/∂V², α = (∂s/∂V)/B with s the entropy, and Cp = Cv + T·V·B·α².

| T (K) | Volume (Å³/atom) | B (GPa) | α volume (10⁻⁶/K) | The same to first order | Cp (J/(K mol of atoms)) |
| --- | --- | --- | --- | --- | --- |
| 0 | 30.7745 | 6.3 | 0.0 | 0.0 | 0.000 |
| 50 | 30.8453 | 6.2 | 87.6 | 89.0 | 9.584 |
| 75 | 30.9215 | 6.0 | 108.1 | 107.0 | 13.030 |
| 100 | 31.0108 | 5.9 | 121.0 | 116.3 | 15.406 |
| 125 | 31.1083 | 5.7 | 130.8 | 121.7 | 17.194 |
| 150 | 31.2140 | 5.5 | 139.4 | 125.2 | 18.614 |
| 200 | 31.4447 | 5.1 | 156.0 | 129.1 | 20.725 |
| 250 | 31.7057 | 4.7 | 174.7 | 131.2 | 22.207 |
| 300 | 32.0016 | 4.3 | 197.8 | 132.4 | 23.337 |
| 350 | 32.3429 | 3.9 | 228.5 | none | 24.313 |

By 400 K the least free energy has left the volumes in the fit, and no value is given.

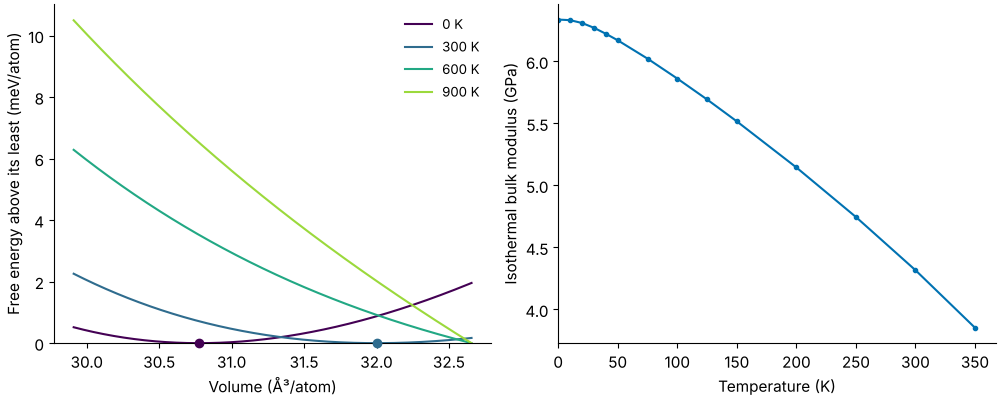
The fitted quasi-harmonic free energy of S530 against volume, each curve measured from its own lowest value, with a dot on each minimum that lies inside the range (left). The bulk modulus is the curvature at the minimum (right).

#### Error bars

The first-order calculation was repeated with a supercell of 588 atoms, a mesh of 8×8×4 and strains of ±1.0%. Its lowest mode is 0.32i THz. At 300 K the two runs give the following.

| Run | α along a (10⁻⁶/K) | along b | along c | α volume | γ = αBV/Cv | Static B (GPa) | Cp (J/(K mol of atoms)) | Entropy (J/(K mol of atoms)) |
| --- | --- | --- | --- | --- | --- | --- | --- | --- |
| Main | 76.89 | 55.57 | 32.32 | 132.43 | 0.71 | 6.48 | 23.16 | 37.16 |
| Repeated | 82.92 | 55.07 | 27.18 | 130.50 | 0.70 | 6.50 | 23.15 | 37.02 |

The fit over volume was repeated without an outer volume.

| Fit | B (GPa) | α volume (10⁻⁶/K) |
| --- | --- | --- |
| All volumes | 4.32 | 197.77 |
| Without the smallest | 4.39 | 193.56 |
| Without the largest | 4.25 | 203.16 |

| Value | Source | Arithmetic | Change |
| --- | --- | --- | --- |
| Volume expansion, first order (10⁻⁶/K) | supercell, mesh and strain | 130.50 − 132.43 | −1.93 |
| Volume expansion, first order (10⁻⁶/K) | the two theories | 197.77 − 132.43 | 65.34 |
| Volume expansion, quasi-harmonic over volume (10⁻⁶/K) | the two theories | 132.43 − 197.77 | −65.34 |
| Volume expansion, quasi-harmonic over volume (10⁻⁶/K) | the fit's range | 203.16 − 197.77 | 5.39 |
| Grüneisen parameter, αBV/Cv | supercell, mesh and strain | 0.70 − 0.71 | −0.01 |
| Grüneisen parameter, αBV/Cv | the two theories | 65.34 × 0.0053, which is BV/Cv in 10⁶ K | 0.35 |
| Cp (J/(K mol of atoms)) | supercell, mesh and strain | 23.15 − 23.16 | −0.01 |
| Cp (J/(K mol of atoms)) | the expansion's bar | 2 × 65.37/137.06 × 0.82, which is Cp − Cv; 137.06 is the sum of the principal expansions without their signs | 0.78 |
| Vibrational entropy (J/(K mol of atoms)) | supercell, mesh and strain | 37.02 − 37.16 | −0.14 |
| Static bulk modulus (GPa) | supercell, mesh and strain | 6.50 − 6.48 | 0.02 |
| Bulk modulus, quasi-harmonic over volume (GPa) | the fit's range | 4.25 − 4.32 | −0.07 |

A value's bar is the root of the sum of the squares of its changes, and at least one in the last place that is printed.

### The polymorph's values

| At 300 K | Value | Error bar | The bar covers |
| --- | --- | --- | --- |
| Volume expansion, first order (10⁻⁶/K) | 132.4 | ±65.4 | supercell, mesh and strain; the two theories |
| Volume expansion, quasi-harmonic over volume (10⁻⁶/K) | 197.8 | ±65.6 | the two theories; the fit's range |
| Grüneisen parameter, αBV/Cv | 0.71 | ±0.35 | supercell, mesh and strain; the two theories |
| Cp (J/(K mol of atoms)) | 23.16 | ±0.78 | supercell, mesh and strain; the expansion's bar |
| Vibrational entropy (J/(K mol of atoms)) | 37.16 | ±0.14 | supercell, mesh and strain |
| Static bulk modulus (GPa) | 6.5 | ±0.1 | supercell, mesh and strain |
| Bulk modulus, quasi-harmonic over volume (GPa) | 4.3 | ±0.1 | the fit's range |
| Cp (J/(g K)) | 0.500 | ±0.017 | supercell, mesh and strain; the expansion's bar |
| Debye temperature of the hot limit, from the mean square frequency (K) | 479 | not calculated | nothing |

The linear expansion of S530 at 300 K, to first order and in 10⁻⁶/K, is:

| Run | Along a | Along b | Along c | Least principal value | Middle | Greatest |
| --- | --- | --- | --- | --- | --- | --- |
| Main | 76.9 | 55.6 | 32.3 | −2.3 | 34.3 | 100.5 |
| Repeated with other settings | 82.9 | 55.1 | 27.2 | −9.5 | 32.1 | 107.9 |

As a test, six supercells were drawn from the harmonic phonons' own distribution of displacements, with zero-point motion. This is the rms force that the harmonic constants miss in them, as a share of the whole, at the first of 100, 300 and 600 K where it passes 40%. The test's supercell is smaller than the phonons', and has harmonic constants of its own. A large share need not shift an element's mean frequency much.

| T (K) | All atoms of S530 | Al | Cl | Bi |
| --- | --- | --- | --- | --- |
| 600 | 54% | 46% | 57% | 52% |

No bar covers anharmonicity beyond the quasi-harmonic level or the functional's error. With the force constants interpolated between the supercell's own wave vectors, S530 has imaginary modes down to 0.15i THz, which are left out of any sum that meets them. At q = (1/2, 1/2, 1/2) in the conventional cell's reciprocal axes, interpolation gives 0.14i THz, and a supercell that holds that wave vector gives 0.14i THz. So the potential has a weak instability there, and values that hang on the lowest modes are unsure. In S530 54% of the rms force at 600 K isn't harmonic, so its values at that temperature and above are rough. No separate long-range electric term is added to the phonons, so the splitting of longitudinal from transverse optical modes is missing at Γ and rough near it. Values above room temperature assume that the phase survives.

The route over volume fits a parabola to the phonons' free energy and entropy. On the same volumes, other polynomials give:

| T (K) | Fit | Volume expansion (10⁻⁶/K) | Bulk modulus (GPa) |
| --- | --- | --- | --- |
| 300 | Parabola, as above | 197.8 | 4.3 |
| 300 | Cubic | 183.7 | 4.6 |
| 300 | Quartic | 183.2 | 4.6 |

So these quasi-harmonic values hang on the fit's order, which no bar covers. The higher orders also follow the noise more, so they don't replace the parabola's.

## Inelastic neutron scattering of polymorph S530

The phonons here are calculated in the learned interatomic potential that was used for the structure search.

A neutron that creates a phonon loses that phonon's energy, so the scattering at each momentum transfer Q maps the spectrum. For one mode of angular frequency ω and eigenvector e, the strength is |Σ b·exp(−Q·U·Q/2)·(Q·e)/√m|²·(n + 1)·ħ/(2ω). Σ runs over the primitive cell's N atoms, b is the natural element's coherent scattering length in pymatgen's table, U the atom's mean square displacement, m its mass and n the mode's occupation. The dynamical matrix is taken at Q with the atoms' positions in its phases, so e already holds the phase factor through which the atoms interfere. S(Q, E) is the sum of the strengths in an energy bin, averaged over the directions of Q, and divided by N and by the bin's width. Modes under 0.1 THz are left out.

### Polymorph S530

The phonons are the learned potential's, from a supercell of 1232 atoms. In each of 40 shells of Q, 0.25 1/Å thick, 100 vectors were drawn at random. The table gives S(Q, E) in thousandths of fm² per meV and atom, averaged over ranges of Q in 1/Å. Empty rows are skipped. Below the optical modes the scattering comes from few of the vectors, and is the least sure. Warming fills the low modes, but its thermal factor also weakens every one-phonon line, so the warm spectrum can lie under the cold one at high energies.

| Energy (meV) | 20 K, Q 0 to 2 | 20 K, Q 2 to 4 | 20 K, Q 4 to 6 | 20 K, Q 6 to 8 | 20 K, Q 8 to 10 | 300 K, Q 2 to 10 |
| --- | --- | --- | --- | --- | --- | --- |
| 0.0 to 2.0 | 72.9 | 721.5 | 1499.8 | 2264.5 | 2644.6 | 1773.4 |
| 2.0 to 3.9 | 32.0 | 333.7 | 701.4 | 1170.3 | 1413.3 | 776.6 |
| 3.9 to 5.9 | 30.9 | 275.8 | 627.4 | 964.2 | 1235.3 | 422.1 |
| 5.9 to 7.9 | 25.7 | 210.3 | 472.0 | 728.6 | 922.0 | 252.3 |
| 7.9 to 9.9 | 22.0 | 170.0 | 392.6 | 633.5 | 781.1 | 183.9 |
| 9.9 to 11.8 | 17.0 | 125.1 | 281.8 | 466.8 | 576.7 | 122.4 |
| 11.8 to 13.8 | 17.7 | 114.5 | 268.9 | 416.9 | 503.4 | 85.3 |
| 13.8 to 15.8 | 12.5 | 81.3 | 189.5 | 305.6 | 401.9 | 60.2 |
| 15.8 to 17.7 | 10.5 | 65.8 | 154.6 | 255.9 | 329.4 | 49.8 |
| 17.7 to 19.7 | 3.5 | 23.9 | 56.9 | 91.7 | 118.0 | 14.6 |
| 19.7 to 21.7 | 6.7 | 50.4 | 110.7 | 187.1 | 240.3 | 31.0 |
| 21.7 to 23.6 | 7.9 | 58.7 | 128.7 | 217.4 | 286.1 | 38.0 |
| 23.6 to 25.6 | 4.2 | 28.3 | 64.2 | 112.2 | 145.8 | 22.0 |
| 25.6 to 27.6 | 2.9 | 19.7 | 47.5 | 80.2 | 103.0 | 13.7 |
| 27.6 to 29.6 | 3.0 | 17.5 | 42.5 | 70.9 | 94.8 | 11.8 |
| 39.4 to 41.4 | 2.4 | 10.9 | 28.4 | 46.2 | 59.3 | 5.2 |
| 41.4 to 43.4 | 3.5 | 16.8 | 42.3 | 68.1 | 91.7 | 9.1 |
| 43.4 to 45.3 | 2.8 | 12.4 | 31.0 | 51.8 | 68.6 | 6.5 |
| 47.3 to 49.3 | 0.7 | 3.4 | 9.7 | 15.6 | 20.4 | 2.0 |
| 49.3 to 51.2 | 0.5 | 2.3 | 6.1 | 9.0 | 11.6 | 0.8 |
| 51.2 to 53.2 | 0.2 | 0.7 | 1.8 | 2.8 | 3.2 | 0.3 |
| 53.2 to 55.2 | 0.6 | 2.6 | 7.8 | 11.9 | 14.9 | 1.8 |
| 55.2 to 57.1 | 0.7 | 2.9 | 8.9 | 14.0 | 17.8 | 1.7 |
| 57.1 to 59.1 | 0.2 | 1.1 | 3.1 | 4.3 | 5.9 | 0.5 |
| 59.1 to 61.1 | 1.3 | 6.0 | 19.2 | 27.0 | 36.7 | 3.5 |
| 61.1 to 63.1 | 0.4 | 1.9 | 5.4 | 8.0 | 10.8 | 1.0 |
| 63.1 to 65.0 | 0.2 | 0.8 | 3.2 | 3.7 | 4.3 | 0.2 |
| 65.0 to 67.0 | 0.2 | 0.7 | 1.8 | 2.8 | 3.7 | 0.2 |
| 67.0 to 69.0 | 0.4 | 1.6 | 4.8 | 6.6 | 8.4 | 0.6 |
| 69.0 to 70.9 | 0.3 | 1.2 | 3.7 | 4.7 | 7.1 | 0.5 |
| 70.9 to 72.9 | 0.4 | 1.8 | 6.1 | 8.1 | 12.0 | 1.0 |
| 72.9 to 74.9 | 0.6 | 2.4 | 7.4 | 9.8 | 14.3 | 1.2 |
| 74.9 to 76.9 | 0.1 | 0.6 | 1.7 | 2.3 | 3.4 | 0.3 |

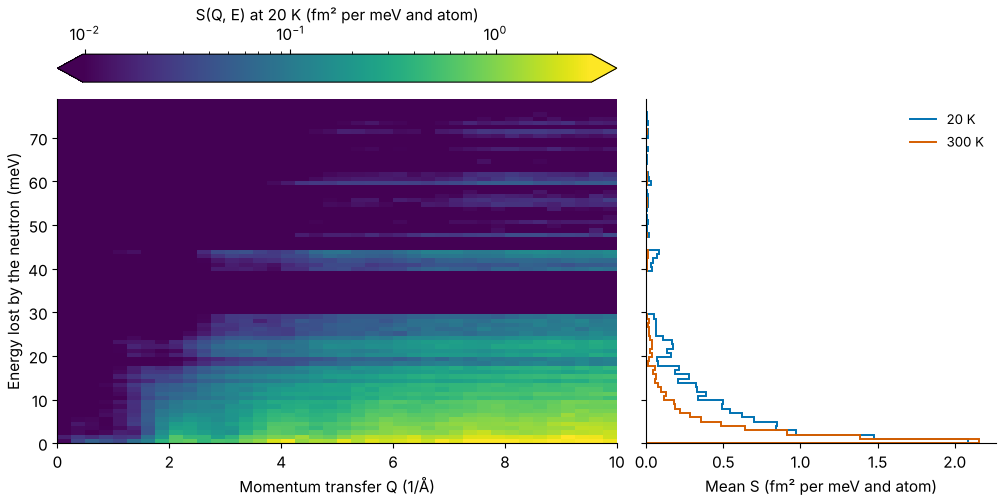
The coherent one-phonon scattering by a powder of S530 at 20 K (left, on a logarithmic scale), and its mean over Q from 2 to 10 1/Å at two temperatures (right). The speckle comes from sampling 100 vectors in each shell of Q.

These are the peaks of the mean spectrum at 20 K. A peak is a bin, 0.99 meV wide, that stands over three combined standard errors above the dip between it and any higher one. The search starts after the first bin that lies wholly above 0.1 THz, and at most the ten highest are listed. The spectrum is highest at 1.5 meV, with S = 1.4794 ±0.0388, but that bin doesn't pass this test, so the table omits it.

| Energy (meV) | THz | S (fm² per meV and atom) | Standard error of S over ten batches of directions |
| --- | --- | --- | --- |
| 11.3 | 2.74 | 0.3900 | ±0.0039 |
| 15.3 | 3.69 | 0.2802 | ±0.0044 |
| 17.2 | 4.17 | 0.2146 | ±0.0036 |
| 20.2 | 4.88 | 0.1578 | ±0.0021 |
| 22.2 | 5.36 | 0.1766 | ±0.0020 |
| 39.9 | 9.65 | 0.0406 | ±0.0008 |
| 43.8 | 10.60 | 0.0819 | ±0.0007 |
| 47.8 | 11.55 | 0.0195 | ±0.0004 |
| 59.6 | 14.41 | 0.0293 | ±0.0003 |
| 71.4 | 17.27 | 0.0139 | ±0.0003 |

### Limits

As a test, six supercells were drawn from the harmonic phonons' own distribution of displacements, with zero-point motion. This is the rms force that the harmonic constants miss in them, as a share of the whole, at the first of 100, 300 and 600 K where it passes 40%. The test's supercell is smaller than the phonons', and has harmonic constants of its own. A large share need not shift an element's mean frequency much.

| T (K) | All atoms of S530 | Al | Cl | Bi |
| --- | --- | --- | --- | --- |
| 600 | 54% | 46% | 57% | 52% |

The bars cover the sampling alone. Incoherent scattering, absorption, scattering by several phonons and the modes' widths are left out, as is which Q and E an instrument can reach. With the force constants interpolated between the supercell's own wave vectors, S530 has imaginary modes down to 0.15i THz, which are left out of any sum that meets them. At q = (1/2, 1/2, 1/2) in the conventional cell's reciprocal axes, interpolation gives 0.14i THz, and a supercell that holds that wave vector gives 0.14i THz. So the potential has a weak instability there, and values that hang on the lowest modes are unsure. In S530 54% of the rms force at 600 K isn't harmonic, so its values at that temperature and above are rough. No separate long-range electric term is added to the phonons, so the splitting of longitudinal from transverse optical modes is missing at Γ and rough near it.

## Powder patterns and thermal motion of polymorph S530

DFT here is VASP in r²SCAN+rVV10.

The phonons here are calculated in the learned interatomic potential that was used for the structure search.

A powder pattern is how a laboratory would recognise the phase. The lines' places follow from the cell by Bragg's law, λ = 2d sin θ, and their strengths from the structure factor F = Σ f·exp(−2π² g·U·g)·exp(2πi g·r), summed over the atoms. Here g is the reciprocal vector of length 1/d, r an atom's place, U its tensor of mean square displacements, and f its scattering strength. For X-rays f starts at the atomic number and falls with sin θ/λ, and for neutrons it's a fixed length, which doesn't grow with the atomic number. Both come from standard tables for neutral, natural atoms. The wavelength is set to λ = 1.5406 Å (copper Kα₁) throughout.

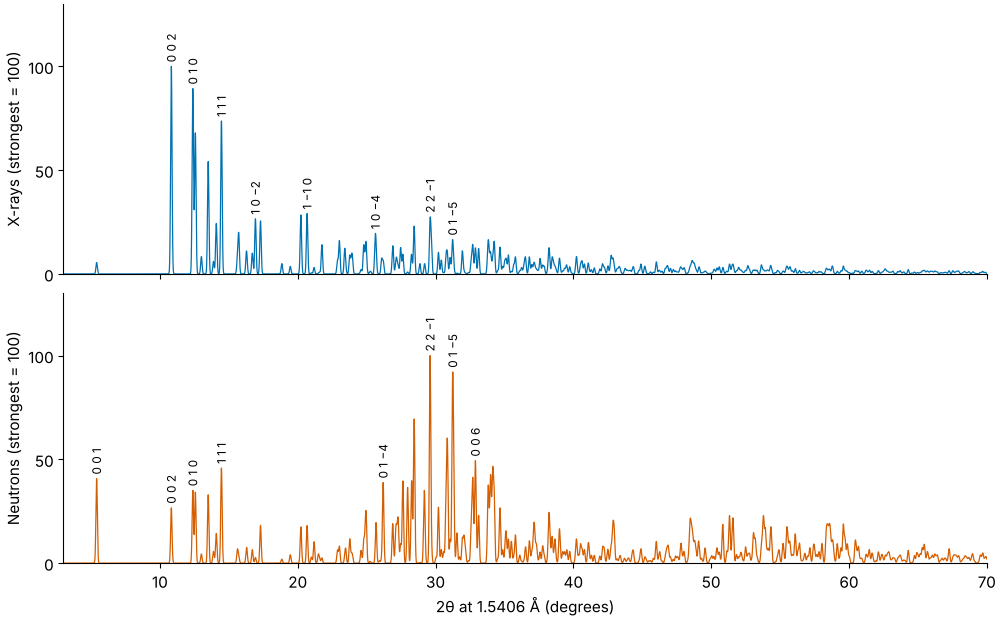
The calculated powder pattern of S530, for X-rays (top) and neutrons (bottom). Lines are given a full width of 0.12°, and some strong peaks are labelled, in the conventional cell of S530, by the reflection that adds the most at their top.

### Polymorph S530

DFT's static cell, in P1, has a = 7.399, b = 7.590 and c = 16.295 Å, with α = 83.0°, β = 85.1° and γ = 69.9°. The thermal strain comes from the learned potential's phonons in twelve strained cells. To first order it is the elastic compliance times Σ E·γ/V, where E is a mode's energy with its zero-point part, γ its Grüneisen tensor and V the volume. At 300 K that gives 2.37%, 1.73% and 1.04% along a, b and c. The cell then has a = 7.576, b = 7.722 and c = 16.466 Å, with α = 82.9°, β = 85.4° and γ = 68.3°, which is 4.2% larger in volume. The fractional coordinates are left as DFT's.

#### Thermal motion

An atom of mass m has U = Σ E·e·e*/(m·ω²), averaged over the mesh's wave vectors and summed over the branches, where E is a mode's energy with its zero-point part and e the atom's part of its eigenvector. These come from the learned potential's harmonic phonons, on a mesh of 12×10×4. A finite mesh misses a little of the longest waves' motion. At 300 K the distinct sites have the following, in Å², with B = 8π²U for the mean.

| Element and Wyckoff letter | x | y | z | Least U | Middle | Greatest | Mean U | B |
| --- | --- | --- | --- | --- | --- | --- | --- | --- |
| Al a | 0.2514 | 0.0285 | 0.5338 | 0.0273 | 0.0511 | 0.0947 | 0.0577 | 4.56 |
| Al a | 0.7170 | 0.5611 | 0.3735 | 0.0408 | 0.0483 | 0.1624 | 0.0838 | 6.62 |
| Al a | 0.8547 | 0.0040 | 0.6833 | 0.0289 | 0.0479 | 0.0578 | 0.0449 | 3.55 |
| Al a | 0.4562 | 0.1514 | 0.0791 | 0.0250 | 0.0752 | 0.1379 | 0.0794 | 6.27 |
| Al a | 0.5275 | 0.6806 | 0.8912 | 0.0271 | 0.0459 | 0.0701 | 0.0477 | 3.77 |
| Cl a | 0.7512 | 0.4095 | 0.4904 | 0.0411 | 0.0704 | 0.1908 | 0.1008 | 7.96 |
| Cl a | 0.5456 | 0.4860 | 0.2959 | 0.0675 | 0.1042 | 0.3426 | 0.1715 | 13.54 |
| Cl a | 0.1063 | 0.9748 | 0.4327 | 0.0323 | 0.0834 | 0.1001 | 0.0719 | 5.68 |
| Cl a | 0.2562 | 0.1344 | 0.9927 | 0.0286 | 0.0667 | 0.1096 | 0.0683 | 5.39 |
| Cl a | 0.3813 | 0.9292 | 0.8085 | 0.0304 | 0.0450 | 0.0980 | 0.0578 | 4.56 |
| Cl a | 0.1581 | 0.4363 | 0.7784 | 0.0333 | 0.0613 | 0.1088 | 0.0678 | 5.35 |
| Cl a | 0.8842 | 0.9490 | 0.8137 | 0.0342 | 0.0443 | 0.1072 | 0.0619 | 4.89 |
| Cl a | 0.3034 | 0.5759 | 0.9439 | 0.0373 | 0.0408 | 0.0854 | 0.0545 | 4.30 |
| Cl a | 0.7030 | 0.1810 | 0.0108 | 0.0532 | 0.0692 | 0.1252 | 0.0826 | 6.52 |
| Cl a | 0.5677 | 0.2128 | 0.6724 | 0.0277 | 0.0425 | 0.0734 | 0.0479 | 3.78 |
| Cl a | 0.0182 | 0.0862 | 0.2277 | 0.0508 | 0.1507 | 0.2886 | 0.1634 | 12.90 |
| Cl a | 0.3471 | 0.2510 | 0.4786 | 0.0387 | 0.0913 | 0.1579 | 0.0960 | 7.58 |
| Cl a | 0.9123 | 0.7778 | 0.6134 | 0.0458 | 0.0740 | 0.1003 | 0.0734 | 5.79 |
| Cl a | 0.0460 | 0.1710 | 0.6366 | 0.0350 | 0.0511 | 0.0722 | 0.0528 | 4.17 |
| Cl a | 0.6244 | 0.8620 | 0.3805 | 0.0525 | 0.0572 | 0.2302 | 0.1133 | 8.95 |
| Cl a | 0.4293 | 0.7821 | 0.5961 | 0.0504 | 0.0545 | 0.1535 | 0.0861 | 6.80 |
| Cl a | 0.5223 | 0.9199 | 0.1743 | 0.0306 | 0.0859 | 0.4342 | 0.1836 | 14.49 |
| Cl a | 0.6995 | 0.7155 | 0.9787 | 0.0503 | 0.0593 | 0.1179 | 0.0758 | 5.99 |
| Cl a | 0.3042 | 0.3874 | 0.1501 | 0.0302 | 0.0883 | 0.1586 | 0.0923 | 7.29 |
| Cl a | 0.6842 | 0.4819 | 0.8029 | 0.0315 | 0.0463 | 0.1014 | 0.0598 | 4.72 |
| Cl a | 0.0117 | 0.5156 | 0.3149 | 0.0402 | 0.0899 | 0.1206 | 0.0836 | 6.60 |
| Bi a | 0.2599 | 0.1575 | 0.2977 | 0.0263 | 0.0887 | 0.1546 | 0.0899 | 7.10 |
| Bi a | 0.4576 | 0.2465 | 0.8434 | 0.0283 | 0.0319 | 0.0364 | 0.0322 | 2.54 |

| T (K) | Mean U of Al | Mean U of Cl | Mean U of Bi |
| --- | --- | --- | --- |
| 0 | 0.0042 | 0.0058 | 0.0022 |
| 100 | 0.0218 | 0.0305 | 0.0205 |
| 200 | 0.0422 | 0.0595 | 0.0407 |
| 300 | 0.0627 | 0.0888 | 0.0610 |
| 400 | 0.0834 | 0.1182 | 0.0813 |
| 600 | 0.1247 | 0.1770 | 0.1220 |
| 900 | 0.1869 | 0.2654 | 0.1829 |

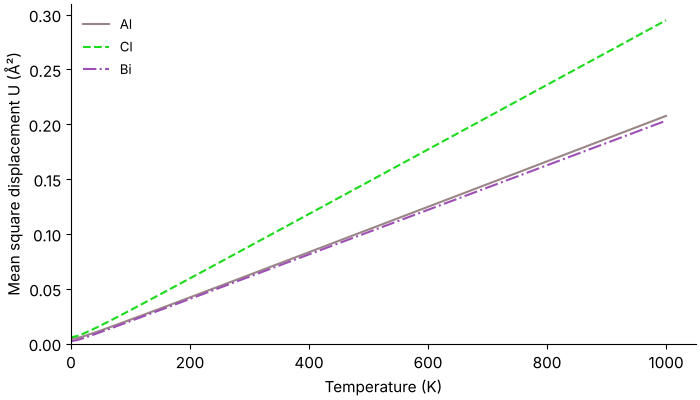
The harmonic mean square displacement along one direction in S530, averaged over directions and over each element's atoms. What remains at 0 K is zero-point motion.

#### The strongest X-ray line, worked through

For 0 0 2, d = 8.1636 Å, so 2θ = 10.83° and sin θ/λ = 0.0612 per Å. Each element's sum is over its atoms in the calculated cell of 28, and holds their phases and thermal factors.

| Element | f (electrons) | Sum, real part | Imaginary part |
| --- | --- | --- | --- |
| Al | 12.20 | 0.962 | 0.025 |
| Cl | 16.28 | −0.325 | −0.807 |
| Bi | 81.12 | −1.202 | −1.473 |

Adding f times each sum gives |F| = 160.6 electrons. The line's strength is |F|² times the number of equivalent reflections, 2, times the Lorentz and polarisation factor (1 + cos²2θ)/(sin²θ·cos θ) = 221.7. Neutrons have the same form without the factor 1 + cos²2θ.

#### Lines

From 2θ = 3.1° to 70°, 505 distinct reflections reach 1% of the strongest for X-rays or for neutrons. These are the 150 strongest. Reflections that overlap are listed apart.

| h k l | d (Å) | 2θ (°) | Equivalents | X-ray F (electrons) | X-ray strength (strongest = 100) | Neutron F (fm) | Neutron strength (strongest = 100) |
| --- | --- | --- | --- | --- | --- | --- | --- |
| 0 0 1 | 16.3272 | 5.41 | 2 | 18.7 | 5.5 | 14.0 | 46.0 |
| 0 0 2 | 8.1636 | 10.83 | 2 | 160.6 | 100.0 | 22.6 | 30.1 |
| 0 1 0 | 7.1387 | 12.39 | 2 | 173.8 | 89.2 | 29.6 | 39.6 |
| 1 0 0 | 7.0352 | 12.57 | 2 | 153.9 | 67.9 | 29.6 | 38.6 |
| 0 1 1 | 6.7997 | 13.01 | 2 | 55.8 | 8.3 | 11.0 | 5.0 |
| 1 0 1 | 6.5514 | 13.50 | 2 | 147.8 | 54.1 | 31.2 | 37.2 |
| 1 0 −1 | 6.3742 | 13.88 | 2 | 50.9 | 6.1 | 13.3 | 6.4 |
| 1 1 0 | 6.2793 | 14.09 | 2 | 103.0 | 24.1 | 21.0 | 15.5 |
| 1 1 1 | 6.1187 | 14.46 | 2 | 184.9 | 73.7 | 39.4 | 51.8 |
| 0 1 2 | 5.6672 | 15.62 | 2 | 61.1 | 6.9 | 15.8 | 7.1 |
| 1 1 −1 | 5.6330 | 15.72 | 2 | 101.4 | 18.7 | 11.0 | 3.4 |
| 0 0 3 | 5.4424 | 16.27 | 2 | 66.6 | 7.5 | 11.9 | 3.8 |
| 1 1 2 | 5.3028 | 16.70 | 2 | 78.9 | 10.0 | 17.1 | 7.3 |
| 1 0 −2 | 5.2326 | 16.93 | 2 | 130.4 | 26.6 | 11.3 | 3.1 |
| 0 1 −2 | 5.1219 | 17.30 | 2 | 130.8 | 25.6 | 29.7 | 20.6 |
| 1 1 3 | 4.3888 | 20.22 | 2 | 85.4 | 7.9 | 16.6 | 4.8 |
| 1 0 3 | 4.3855 | 20.23 | 2 | 138.5 | 20.8 | 29.6 | 15.1 |
| 1 −1 0 | 4.2917 | 20.68 | 2 | 167.6 | 29.1 | 35.2 | 20.4 |
| −1 1 1 | 4.1902 | 21.19 | 2 | 56.4 | 3.1 | 27.2 | 11.7 |
| 0 0 4 | 4.0818 | 21.76 | 2 | 123.0 | 14.1 | 13.8 | 2.9 |
| 1 1 −3 | 3.8828 | 22.89 | 2 | 87.9 | 6.5 | 22.7 | 7.0 |
| −1 1 2 | 3.8599 | 23.02 | 2 | 138.6 | 15.9 | 26.0 | 9.1 |
| 1 2 1 | 3.7968 | 23.41 | 2 | 119.5 | 11.4 | 13.1 | 2.2 |
| 1 2 0 | 3.7860 | 23.48 | 2 | 52.3 | 2.2 | 23.7 | 7.2 |
| 1 −1 2 | 3.7404 | 23.77 | 2 | 92.7 | 6.7 | 13.3 | 2.2 |
| 2 1 0 | 3.7396 | 23.77 | 2 | 51.6 | 2.1 | 29.3 | 10.8 |
| 2 1 1 | 3.7216 | 23.89 | 2 | 92.3 | 6.5 | 16.9 | 3.6 |
| 0 1 4 | 3.7098 | 23.97 | 2 | 93.8 | 6.7 | 17.5 | 3.8 |
| 1 2 2 | 3.6161 | 24.60 | 2 | 53.9 | 2.1 | 24.2 | 6.9 |
| 1 2 −1 | 3.5883 | 24.79 | 2 | 135.1 | 12.9 | 29.3 | 10.0 |
| 2 1 −1 | 3.5733 | 24.90 | 2 | 55.2 | 2.1 | 32.0 | 11.9 |
| 0 2 1 | 3.5635 | 24.97 | 2 | 119.3 | 9.9 | 43.7 | 21.9 |
| 1 0 −4 | 3.4742 | 25.62 | 2 | 146.4 | 14.2 | 5.5 | 0.3 |
| 2 0 1 | 3.4657 | 25.68 | 2 | 118.5 | 9.2 | 45.0 | 22.0 |
| 2 0 −1 | 3.4123 | 26.09 | 2 | 101.0 | 6.5 | 8.1 | 0.7 |
| 0 2 2 | 3.3999 | 26.19 | 2 | 16.5 | 0.2 | 44.9 | 21.1 |
| 0 1 −4 | 3.3976 | 26.21 | 2 | 95.8 | 5.8 | 47.2 | 23.3 |
| 1 2 3 | 3.3135 | 26.89 | 2 | 119.4 | 8.5 | 41.2 | 17.0 |
| 1 −1 3 | 3.3091 | 26.92 | 2 | 99.8 | 5.9 | 23.5 | 5.5 |
| 2 1 −2 | 3.2856 | 27.12 | 2 | 90.3 | 4.8 | 41.1 | 16.6 |
| 2 0 2 | 3.2757 | 27.20 | 2 | 49.3 | 1.4 | 34.3 | 11.5 |
| 0 0 5 | 3.2654 | 27.29 | 2 | 78.8 | 3.6 | 47.3 | 21.7 |
| 1 1 −4 | 3.2446 | 27.47 | 2 | 148.9 | 12.7 | 32.8 | 10.3 |
| 2 1 3 | 3.2259 | 27.63 | 2 | 129.5 | 9.4 | 68.7 | 44.7 |
| 2 0 −2 | 3.1871 | 27.97 | 2 | 41.4 | 0.9 | 66.8 | 41.3 |
| 2 2 1 | 3.1561 | 28.25 | 2 | 123.2 | 8.2 | 11.7 | 1.2 |
| 0 2 −2 | 3.1547 | 28.27 | 2 | 48.8 | 1.3 | 69.3 | 43.5 |
| 0 2 3 | 3.1345 | 28.45 | 2 | 201.4 | 21.5 | 91.7 | 75.2 |
| 2 2 2 | 3.0593 | 29.17 | 2 | 5.2 | 0.0 | 48.4 | 20.0 |
| 1 1 5 | 3.0552 | 29.21 | 2 | 99.5 | 5.0 | 51.8 | 22.8 |
| −1 1 4 | 3.0157 | 29.60 | 2 | 117.1 | 6.7 | 37.4 | 11.6 |
| 2 2 −1 | 3.0151 | 29.60 | 2 | 189.9 | 17.5 | 109.7 | 100.0 |
| 2 0 3 | 3.0064 | 29.69 | 2 | 131.5 | 8.4 | 21.7 | 3.9 |
| 2 1 −3 | 2.9560 | 30.21 | 2 | 149.4 | 10.4 | 61.7 | 30.4 |
| 1 2 −3 | 2.9365 | 30.42 | 2 | 120.6 | 6.7 | 30.6 | 7.4 |
| 1 0 −5 | 2.9202 | 30.59 | 2 | 35.8 | 0.6 | 28.0 | 6.1 |
| 2 0 −3 | 2.9047 | 30.76 | 2 | 85.2 | 3.3 | 59.2 | 27.0 |
| 2 1 4 | 2.8953 | 30.86 | 2 | 139.7 | 8.7 | 90.6 | 63.0 |
| 2 2 3 | 2.8773 | 31.06 | 2 | 134.1 | 7.9 | 41.0 | 12.8 |
| 0 1 −5 | 2.8614 | 31.23 | 2 | 186.9 | 15.1 | 107.1 | 86.1 |
| 0 2 −3 | 2.8545 | 31.31 | 2 | 95.7 | 4.0 | 78.6 | 46.2 |
| 0 2 4 | 2.8336 | 31.55 | 2 | 29.2 | 0.4 | 47.2 | 16.4 |
| 1 −2 0 | 2.7992 | 31.95 | 2 | 163.8 | 11.1 | 42.4 | 12.9 |
| −1 2 1 | 2.7892 | 32.06 | 2 | 54.2 | 1.2 | 43.7 | 13.6 |
| 2 −1 0 | 2.7802 | 32.17 | 2 | 30.0 | 0.4 | 31.1 | 6.9 |
| −2 1 1 | 2.7452 | 32.59 | 2 | 127.7 | 6.5 | 55.4 | 21.3 |
| 2 −1 1 | 2.7363 | 32.70 | 2 | 184.3 | 13.3 | 79.3 | 43.3 |
| 0 0 6 | 2.7212 | 32.89 | 2 | 172.4 | 11.5 | 86.9 | 51.5 |
| 2 0 4 | 2.7158 | 32.96 | 2 | 75.9 | 2.2 | 35.9 | 8.7 |
| −1 2 2 | 2.7021 | 33.13 | 2 | 178.9 | 12.2 | 62.2 | 26.0 |
| 2 2 4 | 2.6514 | 33.78 | 2 | 119.8 | 5.3 | 37.7 | 9.2 |
| −1 1 5 | 2.6479 | 33.83 | 2 | 101.9 | 3.8 | 58.5 | 22.1 |
| 1 2 5 | 2.6462 | 33.85 | 2 | 163.3 | 9.7 | 48.0 | 14.9 |
| 2 1 −4 | 2.6374 | 33.96 | 2 | 118.4 | 5.1 | 61.3 | 24.1 |
| 0 1 6 | 2.6335 | 34.02 | 2 | 128.4 | 5.9 | 67.9 | 29.5 |
| 2 −1 2 | 2.6239 | 34.14 | 2 | 135.3 | 6.5 | 85.1 | 46.0 |
| 2 0 −4 | 2.6163 | 34.25 | 2 | 169.4 | 10.2 | 69.0 | 30.1 |
| 2 2 −3 | 2.5853 | 34.67 | 2 | 186.1 | 12.0 | 67.4 | 28.1 |
| 1 0 6 | 2.5708 | 34.87 | 2 | 37.7 | 0.5 | 30.7 | 5.8 |
| −1 2 3 | 2.5575 | 35.06 | 2 | 72.6 | 1.8 | 37.1 | 8.3 |
| 1 3 0 | 2.5531 | 35.12 | 2 | 55.3 | 1.0 | 33.8 | 6.9 |
| 1 −1 5 | 2.5522 | 35.13 | 2 | 126.5 | 5.4 | 32.7 | 6.4 |
| 0 2 5 | 2.5415 | 35.29 | 2 | 165.0 | 9.1 | 46.7 | 13.0 |
| 1 3 2 | 2.5268 | 35.50 | 2 | 61.3 | 1.2 | 44.7 | 11.8 |
| 1 0 −6 | 2.5064 | 35.80 | 2 | 158.4 | 8.1 | 51.1 | 15.2 |
| 3 1 2 | 2.4571 | 36.54 | 2 | 104.5 | 3.4 | 34.5 | 6.7 |
| 2 0 5 | 2.4395 | 36.81 | 2 | 130.1 | 5.1 | 41.7 | 9.6 |
| 2 3 0 | 2.4209 | 37.11 | 2 | 94.1 | 2.6 | 44.4 | 10.8 |
| 2 2 5 | 2.4168 | 37.17 | 2 | 113.1 | 3.8 | 52.9 | 15.2 |
| 2 3 2 | 2.4075 | 37.32 | 2 | 80.4 | 1.9 | 40.9 | 9.1 |
| 1 1 −6 | 2.3917 | 37.58 | 2 | 135.2 | 5.3 | 33.1 | 5.9 |
| 0 3 0 | 2.3796 | 37.78 | 2 | 100.9 | 2.9 | 39.8 | 8.4 |
| 2 2 −4 | 2.3526 | 38.23 | 2 | 91.5 | 2.3 | 41.8 | 9.0 |
| 2 3 −1 | 2.3510 | 38.25 | 2 | 117.6 | 3.9 | 34.2 | 6.0 |
| −1 1 6 | 2.3389 | 38.46 | 2 | 140.6 | 5.4 | 51.3 | 13.5 |
| 2 3 3 | 2.3266 | 38.67 | 2 | 108.6 | 3.2 | 47.2 | 11.3 |
| −2 1 4 | 2.3084 | 38.99 | 2 | 122.1 | 4.0 | 49.5 | 12.2 |
| 0 3 3 | 2.2666 | 39.74 | 2 | 116.4 | 3.5 | 36.2 | 6.3 |
| 1 0 7 | 2.2393 | 40.24 | 2 | 140.9 | 4.9 | 41.1 | 8.0 |
| 0 3 −2 | 2.2245 | 40.52 | 2 | 132.3 | 4.3 | 46.1 | 9.9 |
| 3 1 4 | 2.2183 | 40.64 | 2 | 127.5 | 4.0 | 37.6 | 6.5 |
| 1 3 −3 | 2.2094 | 40.81 | 2 | 129.8 | 4.1 | 35.8 | 5.9 |
| 1 3 5 | 2.1431 | 42.13 | 2 | 127.6 | 3.7 | 41.8 | 7.6 |
| −2 2 1 | 2.1381 | 42.23 | 2 | 91.1 | 1.9 | 40.5 | 7.1 |
| 3 0 −3 | 2.1247 | 42.51 | 2 | 130.4 | 3.7 | 36.9 | 5.8 |
| 2 1 −6 | 2.1086 | 42.85 | 2 | 102.6 | 2.3 | 39.2 | 6.5 |
| 2 −1 5 | 2.1067 | 42.89 | 2 | 144.0 | 4.5 | 52.6 | 11.6 |
| 0 3 −3 | 2.1032 | 42.97 | 2 | 99.8 | 2.1 | 58.3 | 14.3 |
| 0 3 −4 | 1.9704 | 46.03 | 2 | 135.1 | 3.4 | 47.2 | 8.3 |
| 2 3 6 | 1.9376 | 46.85 | 2 | 124.7 | 2.8 | 41.0 | 6.1 |
| 2 1 −7 | 1.9009 | 47.81 | 2 | 97.7 | 1.6 | 47.2 | 7.8 |
| 4 2 1 | 1.8776 | 48.44 | 2 | 96.1 | 1.5 | 65.8 | 14.8 |
| 4 1 1 | 1.8751 | 48.51 | 2 | 83.2 | 1.1 | 57.3 | 11.2 |
| 4 1 0 | 1.8731 | 48.57 | 2 | 73.7 | 0.9 | 48.3 | 7.9 |
| 4 2 0 | 1.8698 | 48.66 | 2 | 128.5 | 2.7 | 51.1 | 8.8 |
| 0 2 8 | 1.8549 | 49.07 | 2 | 73.9 | 0.9 | 52.8 | 9.3 |
| 2 0 8 | 1.7949 | 50.83 | 2 | 71.7 | 0.8 | 49.6 | 7.7 |
| 0 4 1 | 1.7939 | 50.86 | 2 | 107.4 | 1.7 | 55.9 | 9.8 |
| 0 4 0 | 1.7847 | 51.14 | 2 | 82.7 | 1.0 | 44.9 | 6.3 |
| 2 −1 7 | 1.7783 | 51.34 | 2 | 170.4 | 4.2 | 84.7 | 22.2 |
| 1 0 9 | 1.7729 | 51.51 | 2 | 135.4 | 2.6 | 44.0 | 6.0 |
| 2 2 −7 | 1.7708 | 51.57 | 2 | 83.8 | 1.0 | 62.6 | 12.1 |
| 3 4 2 | 1.7697 | 51.61 | 2 | 131.1 | 2.4 | 53.0 | 8.6 |
| 4 0 −1 | 1.7417 | 52.50 | 2 | 98.7 | 1.3 | 49.6 | 7.3 |
| 1 2 9 | 1.7244 | 53.06 | 2 | 57.2 | 0.4 | 55.6 | 9.1 |
| 4 3 3 | 1.7240 | 53.08 | 2 | 13.3 | 0.0 | 44.7 | 5.9 |
| 2 4 −3 | 1.7208 | 53.18 | 2 | 80.8 | 0.9 | 45.6 | 6.1 |
| −2 3 1 | 1.7049 | 53.72 | 2 | 45.1 | 0.3 | 51.6 | 7.7 |
| 2 3 −6 | 1.7026 | 53.80 | 2 | 94.6 | 1.2 | 84.8 | 20.7 |
| 0 2 −8 | 1.6988 | 53.93 | 2 | 84.7 | 0.9 | 59.2 | 10.0 |
| 0 2 9 | 1.6881 | 54.30 | 2 | 135.0 | 2.3 | 54.6 | 8.4 |
| −2 3 2 | 1.6870 | 54.34 | 2 | 110.5 | 1.5 | 57.4 | 9.3 |
| 2 3 8 | 1.6706 | 54.92 | 2 | 67.2 | 0.6 | 47.2 | 6.2 |
| 3 3 7 | 1.6629 | 55.19 | 2 | 86.0 | 0.9 | 51.1 | 7.2 |
| 2 −2 6 | 1.6546 | 55.49 | 2 | 42.9 | 0.2 | 47.1 | 6.1 |
| 1 4 6 | 1.6540 | 55.51 | 2 | 113.1 | 1.5 | 49.0 | 6.6 |
| 3 1 −7 | 1.6487 | 55.71 | 2 | 95.4 | 1.1 | 54.7 | 8.1 |
| 4 0 4 | 1.6378 | 56.11 | 2 | 90.3 | 1.0 | 48.0 | 6.2 |
| 1 1 10 | 1.6298 | 56.41 | 2 | 114.3 | 1.5 | 59.6 | 9.4 |
| −2 2 7 | 1.6101 | 57.16 | 2 | 41.3 | 0.2 | 52.4 | 7.2 |
| 2 0 −9 | 1.5881 | 58.03 | 2 | 60.9 | 0.4 | 59.4 | 9.0 |
| −3 2 4 | 1.5791 | 58.40 | 2 | 92.1 | 0.9 | 52.9 | 7.1 |
| 1 0 −10 | 1.5774 | 58.46 | 2 | 47.5 | 0.2 | 66.7 | 11.2 |
| 2 1 −9 | 1.5755 | 58.54 | 2 | 76.6 | 0.6 | 59.9 | 9.0 |
| 4 0 5 | 1.5734 | 58.62 | 2 | 48.2 | 0.2 | 56.6 | 8.0 |
| 4 2 −5 | 1.5610 | 59.14 | 2 | 59.7 | 0.4 | 53.6 | 7.1 |
| 2 1 10 | 1.5503 | 59.58 | 2 | 156.6 | 2.5 | 81.5 | 16.2 |
| −4 1 2 | 1.5476 | 59.70 | 2 | 69.0 | 0.5 | 59.8 | 8.7 |
| 2 −3 4 | 1.5432 | 59.89 | 2 | 40.4 | 0.2 | 49.4 | 5.9 |
| 0 1 −11 | 1.4246 | 65.46 | 2 | 121.9 | 1.2 | 63.1 | 8.5 |

### Limits

As a test, six supercells were drawn from the harmonic phonons' own distribution of displacements, with zero-point motion. This is the rms force that the harmonic constants miss in them, as a share of the whole, at the first of 100, 300 and 600 K where it passes 40%. The test's supercell is smaller than the phonons', and has harmonic constants of its own. A large share need not shift an element's mean frequency much.

| T (K) | All atoms of S530 | Al | Cl | Bi |
| --- | --- | --- | --- | --- |
| 600 | 54% | 46% | 57% | 52% |

Texture, absorption, anomalous scattering and diffuse scattering are left out. With the force constants interpolated between the supercell's own wave vectors, S530 has imaginary modes down to 0.15i THz, which are left out of any sum that meets them. At q = (1/2, 1/2, 1/2) in the conventional cell's reciprocal axes, interpolation gives 0.14i THz, and a supercell that holds that wave vector gives 0.14i THz. So the potential has a weak instability there, and values that hang on the lowest modes are unsure. In S530 54% of the rms force at 600 K isn't harmonic, so its values at that temperature and above are rough. No separate long-range electric term is added to the phonons, so the splitting of longitudinal from transverse optical modes is missing at Γ and rough near it.

## Local structure and the atoms' vibrations of polymorph S530

The phonons here are calculated in the learned interatomic potential that was used for the structure search.

Total scattering and X-ray absorption fine structure see distances between atoms, blurred by vibration. Neighbours tend to move together, so the blur is less than their separate motions would give. For two atoms joined by the unit vector d, the mean square relative displacement is σ² = d·U₁·d + d·U₂·d − 2⟨(d·u₁)(d·u₂)⟩, where U is an atom's own mean square displacement and the last term is summed over all the phonons with their phases.

### Polymorph S530

The phonons are the learned potential's, from a supercell of 1232 atoms and a mesh of 12×10×4 wave vectors. Distances are those of its static structure, with no thermal expansion.

#### Near contacts

Each row is a set of contacts that symmetry makes equal, in the first shell of its two elements. Two elements are listed if their shortest distance is within 1.25 times the larger of their nearest-neighbour distances. A shell ends at the widest gap in their distances that begins within 1.35 times the shortest. σ² is in Å². The last column is the share of the two atoms' separate motion at 300 K that their moving together removes.

| Pair | Length (Å) | In the primitive cell | σ² at 20 K | σ² at 100 K | σ² at 200 K | σ² at 300 K | σ² at 450 K | σ² at 600 K | Correlation |
| --- | --- | --- | --- | --- | --- | --- | --- | --- | --- |
| Al–Cl | 2.071 | 1 | 0.0020 | 0.0020 | 0.0021 | 0.0023 | 0.0029 | 0.0035 | 97% |
| Al–Cl | 2.072 | 1 | 0.0020 | 0.0020 | 0.0021 | 0.0023 | 0.0029 | 0.0036 | 98% |
| Al–Cl | 2.078 | 1 | 0.0020 | 0.0020 | 0.0021 | 0.0024 | 0.0030 | 0.0036 | 98% |
| Al–Cl | 2.082 | 1 | 0.0020 | 0.0020 | 0.0022 | 0.0024 | 0.0030 | 0.0037 | 97% |
| Al–Cl | 2.107 | 1 | 0.0022 | 0.0022 | 0.0024 | 0.0027 | 0.0035 | 0.0043 | 98% |
| Al–Cl | 2.107 | 1 | 0.0022 | 0.0022 | 0.0024 | 0.0027 | 0.0035 | 0.0043 | 99% |
| Al–Cl | 2.109 | 1 | 0.0022 | 0.0022 | 0.0024 | 0.0027 | 0.0034 | 0.0042 | 99% |
| Al–Cl | 2.115 | 1 | 0.0022 | 0.0022 | 0.0024 | 0.0027 | 0.0035 | 0.0043 | 96% |
| Al–Cl | 2.136 | 1 | 0.0023 | 0.0024 | 0.0027 | 0.0031 | 0.0041 | 0.0051 | 97% |
| Al–Cl | 2.141 | 1 | 0.0024 | 0.0025 | 0.0028 | 0.0033 | 0.0043 | 0.0054 | 96% |
| Al–Cl | 2.143 | 1 | 0.0024 | 0.0024 | 0.0027 | 0.0031 | 0.0041 | 0.0051 | 99% |
| Al–Cl | 2.164 | 1 | 0.0025 | 0.0026 | 0.0029 | 0.0035 | 0.0045 | 0.0057 | 98% |
| Al–Cl | 2.167 | 1 | 0.0025 | 0.0026 | 0.0030 | 0.0036 | 0.0047 | 0.0059 | 96% |
| Al–Cl | 2.170 | 1 | 0.0025 | 0.0026 | 0.0030 | 0.0036 | 0.0047 | 0.0059 | 97% |
| Al–Cl | 2.175 | 1 | 0.0026 | 0.0026 | 0.0030 | 0.0036 | 0.0047 | 0.0060 | 96% |
| Al–Cl | 2.180 | 1 | 0.0026 | 0.0027 | 0.0030 | 0.0036 | 0.0048 | 0.0061 | 96% |
| Al–Cl | 2.185 | 1 | 0.0026 | 0.0027 | 0.0031 | 0.0037 | 0.0049 | 0.0063 | 96% |
| Al–Cl | 2.231 | 1 | 0.0028 | 0.0029 | 0.0034 | 0.0042 | 0.0056 | 0.0071 | 96% |
| Al–Cl | 2.249 | 1 | 0.0031 | 0.0032 | 0.0039 | 0.0049 | 0.0067 | 0.0086 | 95% |
| Al–Cl | 2.267 | 1 | 0.0031 | 0.0032 | 0.0039 | 0.0049 | 0.0066 | 0.0085 | 94% |
| Bi–Cl | 2.407 | 1 | 0.0017 | 0.0017 | 0.0020 | 0.0026 | 0.0035 | 0.0045 | 96% |
| Bi–Cl | 2.409 | 1 | 0.0017 | 0.0017 | 0.0020 | 0.0026 | 0.0035 | 0.0045 | 99% |

Where a shell is narrow, a measurement sees its thermal σ² and the static variance of its lengths added together. By kind, and split at any gap of over 0.2 Å, these are:

| Pair | Contacts in the primitive cell | Mean length (Å) | Static variance (Å²) | Thermal σ² at 20 K (Å²) | At 300 K | Range of lengths (Å) | Range of σ² at 300 K |
| --- | --- | --- | --- | --- | --- | --- | --- |
| Al–Cl | 20 | 2.147 | 0.0031 | 0.0024 | 0.0033 | 2.071 to 2.267 | 0.0023 to 0.0049 |
| Bi–Cl | 2 | 2.408 | 0.0000 | 0.0017 | 0.0026 | 2.407 to 2.409 | 0.0026 to 0.0026 |

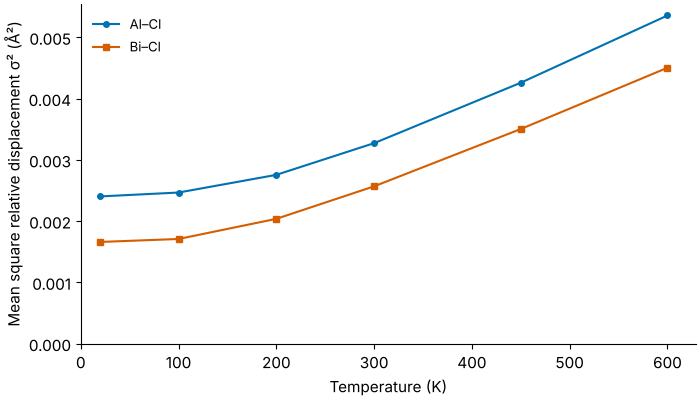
The mean σ² of each kind of near contact in S530. A stiff bond has a small value that rises slowly.

#### Pair distribution

Every pair within 13.5 Å adds a Gaussian of variance σ² at its distance. With ρᵢⱼ(r) the pairs of two elements per Å and per atom, each counted from both of its atoms, ρ the atoms per Å³ and w an element's weight, G(r) = Σ wᵢ·wⱼ·ρᵢⱼ(r)/(⟨w⟩²·r) − 4πr·ρ. Here ρ = 1/30.517. For X-rays w is taken as the atomic number, and for neutrons it is the natural element's scattering length in pymatgen's table. At 300 K, in 1/Å²:

| r (Å) | X-rays | neutrons |
| --- | --- | --- |
| 1.20 | −0.49 | −0.49 |
| 1.30 | −0.54 | −0.54 |
| 1.40 | −0.58 | −0.58 |
| 1.50 | −0.62 | −0.62 |
| 1.60 | −0.66 | −0.66 |
| 1.70 | −0.70 | −0.70 |
| 1.80 | −0.74 | −0.74 |
| 1.90 | −0.78 | −0.78 |
| 2.00 | −0.56 | −0.58 |
| 2.10 | 0.77 | 0.66 |
| 2.20 | 0.23 | 0.15 |
| 2.30 | −0.51 | −0.63 |
| 2.40 | 0.53 | −0.43 |
| 2.50 | −0.66 | −0.89 |
| 2.60 | −0.47 | −0.85 |
| 2.70 | 0.44 | −0.55 |
| 2.80 | 0.88 | −0.40 |
| 2.90 | 0.51 | −0.53 |
| 3.00 | −0.04 | −0.67 |
| 3.10 | −0.23 | −0.53 |
| 3.20 | −0.01 | 0.10 |
| 3.30 | 0.52 | 1.29 |
| 3.40 | 0.96 | 2.40 |
| 3.50 | 1.06 | 2.78 |
| 3.60 | 0.92 | 2.31 |
| 3.70 | 0.65 | 1.37 |
| 3.80 | 0.30 | 0.57 |
| 3.90 | −0.09 | 0.11 |
| 4.00 | −0.41 | −0.16 |
| 4.10 | −0.57 | −0.34 |
| 4.20 | −0.64 | −0.49 |
| 4.30 | −0.74 | −0.62 |
| 4.40 | −0.87 | −0.73 |
| 4.50 | −0.97 | −0.81 |
| 4.60 | −0.98 | −0.84 |
| 4.70 | −0.91 | −0.83 |
| 4.80 | −0.79 | −0.76 |
| 4.90 | −0.63 | −0.65 |
| 5.00 | −0.44 | −0.51 |
| 5.10 | −0.24 | −0.33 |
| 5.20 | −0.07 | −0.14 |
| 5.30 | 0.06 | 0.03 |
| 5.40 | 0.13 | 0.12 |
| 5.50 | 0.13 | 0.11 |
| 5.60 | 0.06 | 0.03 |
| 5.70 | −0.06 | −0.04 |
| 5.80 | −0.15 | −0.06 |
| 5.90 | −0.16 | 0.00 |
| 6.00 | −0.13 | 0.10 |
| 6.10 | −0.09 | 0.20 |
| 6.20 | −0.07 | 0.26 |
| 6.30 | −0.07 | 0.28 |
| 6.40 | −0.08 | 0.29 |
| 6.50 | −0.08 | 0.30 |
| 6.60 | −0.08 | 0.33 |
| 6.70 | −0.06 | 0.37 |
| 6.80 | −0.05 | 0.37 |
| 6.90 | −0.05 | 0.32 |
| 7.00 | −0.06 | 0.23 |
| 7.10 | 0.00 | 0.13 |
| 7.20 | 0.17 | 0.05 |
| 7.30 | 0.40 | −0.01 |
| 7.40 | 0.55 | −0.07 |
| 7.50 | 0.55 | −0.13 |
| 7.60 | 0.42 | −0.19 |
| 7.70 | 0.24 | −0.23 |
| 7.80 | 0.07 | −0.24 |
| 7.90 | −0.04 | −0.23 |
| 8.00 | −0.06 | −0.21 |

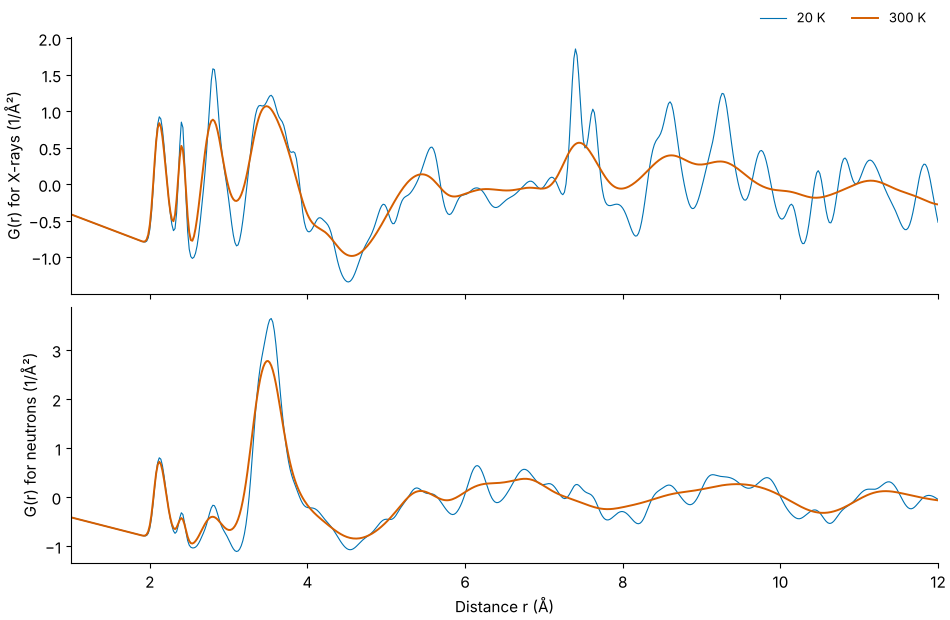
The reduced pair distribution function of S530 at 20 and 300 K, weighted for X-rays and for neutrons. The peaks' widths come from harmonic vibration alone, with no instrument's blur.

#### Kinetic energies and isotopes

An atom's kinetic energy K is half of its share of every mode's energy, and its mean force constant is its mass times its mean square angular frequency. K exceeds the classical 3kT/2 by an amount that, when hot, goes as the force constant over the mass, so among one element's sites the stiffest draws the heavy isotopes most. Modes too soft to count elsewhere are given their classical energy here. For a nominal isotope one unit heavier than the element's mean mass m, whether or not it has one, ln β = (K/kT − 3/2)/(m + 1), to first order in the mass. For the first site below at 300 K that is (50.000/25.852 − 1.5)/(26.98 + 1) = 15.51×10⁻³. Between two phases at equilibrium the difference of their 1000 ln β is the vibrational part of the fractionation, per thousand. In the heaviest elements the nucleus's size matters more.

| Element | Atoms | Nearest neighbour (Å) | K at 20 K (meV) | K at 300 K | K at 600 K | Force constant (N/m) | 1000 ln β at 300 K | At 600 K |
| --- | --- | --- | --- | --- | --- | --- | --- | --- |
| Al | 1 | 2.072 | 33.151 | 50.000 | 83.565 | 264 | 15.51 | 4.15 |
| Al | 1 | 2.082 | 34.242 | 50.450 | 83.798 | 274 | 16.14 | 4.31 |
| Al | 1 | 2.071 | 33.981 | 50.437 | 83.800 | 274 | 16.12 | 4.32 |
| Al | 1 | 2.109 | 33.880 | 50.272 | 83.684 | 268 | 15.89 | 4.24 |
| Al | 1 | 2.078 | 34.155 | 50.443 | 83.788 | 273 | 16.13 | 4.31 |
| Cl | 1 | 2.082 | 15.409 | 42.353 | 79.448 | 109 | 3.79 | 1.00 |
| Cl | 1 | 2.107 | 14.205 | 41.908 | 79.202 | 94 | 3.32 | 0.87 |
| Cl | 1 | 2.185 | 16.533 | 41.980 | 79.208 | 94 | 3.40 | 0.88 |
| Cl | 1 | 2.164 | 16.348 | 41.956 | 79.201 | 94 | 3.37 | 0.87 |
| Cl | 1 | 2.180 | 17.124 | 42.121 | 79.279 | 98 | 3.55 | 0.91 |
| Cl | 1 | 2.407 | 15.293 | 41.718 | 79.067 | 86 | 3.12 | 0.80 |
| Cl | 1 | 2.115 | 15.686 | 42.161 | 79.330 | 101 | 3.59 | 0.94 |
| Cl | 1 | 2.141 | 16.576 | 42.184 | 79.328 | 101 | 3.61 | 0.94 |
| Cl | 1 | 2.109 | 15.297 | 42.058 | 79.278 | 99 | 3.48 | 0.91 |
| Cl | 1 | 2.175 | 17.390 | 42.210 | 79.329 | 101 | 3.64 | 0.94 |
| Cl | 1 | 2.409 | 14.695 | 41.551 | 78.981 | 81 | 2.94 | 0.76 |
| Cl | 1 | 2.107 | 15.688 | 42.200 | 79.354 | 103 | 3.63 | 0.95 |
| Cl | 1 | 2.071 | 14.996 | 42.295 | 79.424 | 107 | 3.73 | 0.99 |
| Cl | 1 | 2.231 | 18.599 | 42.635 | 79.543 | 113 | 4.09 | 1.05 |
| Cl | 1 | 2.143 | 15.175 | 41.788 | 79.121 | 89 | 3.19 | 0.83 |
| Cl | 1 | 2.072 | 15.260 | 42.347 | 79.451 | 109 | 3.79 | 1.01 |
| Cl | 1 | 2.136 | 16.021 | 42.139 | 79.308 | 100 | 3.57 | 0.93 |
| Cl | 1 | 2.078 | 15.081 | 42.243 | 79.392 | 105 | 3.68 | 0.97 |
| Cl | 1 | 2.170 | 16.980 | 42.190 | 79.321 | 100 | 3.62 | 0.94 |
| Cl | 1 | 2.167 | 16.466 | 42.081 | 79.266 | 97 | 3.50 | 0.91 |
| Cl | 1 | 2.249 | 16.047 | 41.668 | 79.034 | 84 | 3.07 | 0.78 |
| Bi | 1 | 2.409 | 7.417 | 39.603 | 77.977 | 141 | 0.15 | 0.04 |
| Bi | 1 | 2.407 | 7.488 | 39.586 | 77.969 | 138 | 0.15 | 0.04 |

### Limits

As a test, six supercells were drawn from the harmonic phonons' own distribution of displacements, with zero-point motion. This is the rms force that the harmonic constants miss in them, as a share of the whole, at the first of 100, 300 and 600 K where it passes 40%. The test's supercell is smaller than the phonons', and has harmonic constants of its own. A large share need not shift an element's mean frequency much.

| T (K) | All atoms of S530 | Al | Cl | Bi |
| --- | --- | --- | --- | --- |
| 600 | 54% | 46% | 57% | 52% |

The motion is harmonic, so the peaks are symmetric. These values have no error bar of their own. With the force constants interpolated between the supercell's own wave vectors, S530 has imaginary modes down to 0.15i THz, which are left out of any sum that meets them. At q = (1/2, 1/2, 1/2) in the conventional cell's reciprocal axes, interpolation gives 0.14i THz, and a supercell that holds that wave vector gives 0.14i THz. So the potential has a weak instability there, and values that hang on the lowest modes are unsure. In S530 54% of the rms force at 600 K isn't harmonic, so its values at that temperature and above are rough. No separate long-range electric term is added to the phonons, so the splitting of longitudinal from transverse optical modes is missing at Γ and rough near it.
